# Simulated properties of Li5H2NO2, polymorph S1

The nominal charges in Li5H2NO2 are Li +1, H +1, N -3 and O -2. A structure search gave the polymorphs and their orderings their names. “The learned potential” is the interatomic potential of that search. Our DFT code, like VASP, is a plane-wave DFT code. These logs supplement a report on the compound, whose other calculations supply the inputs that aren't derived here.

S1, an ordered state, as relaxed in r²SCAN+rVV10 with no U, in fractional coordinates:
C2/c; a 29.291, b 4.647, c 4.636, α 90.0, β 97.4, γ 90.0
Li 8f 0.843 0.996 0.628
Li 8f 0.579 0.500 0.315
Li 4e 0.000 0.000 0.250
Li 8f 0.843 0.504 0.113
Li 8f 0.579 0.000 0.814
Li 4e 0.000 0.500 0.750
H 8f 0.720 0.637 0.304
H 8f 0.781 0.365 0.450
N 8f 0.803 0.251 0.338
O 8f 0.539 0.250 0.532
O 8f 0.882 0.750 0.403
Li has 4 N/O at 1.98–2.04 Å; H has 1 N at 1.02 Å.
By those neighbours, the Li polyhedra share corners and edges with one another and form sheets; the H polyhedra share corners with one another and form isolated groups. All the bonds between cations and anions together form sheets.

A calculation below may use another cell or other axes, or relax the structure again.

## Charges and bonding of Li5H2NO2 in polymorph S1

It is one ordered structure, in space group C2/c.

Bader's analysis divides space at the surfaces across which the electron density has no gradient, so that each nucleus has a basin. The basins were found in the density of all electrons, rebuilt from the projector-augmented waves, with the weights of Yu and Trinkle in critic2. The smooth valence density was then added up in them, since a grid can't resolve the cusps at the nuclei.

The cell has 40 atoms, and these vectors in Å, which fix the axes x, y and z and all fractional coordinates: a₁ = (0.5983, 0.0000, -4.5973); a₂ = (0.0000, -4.6469, 0.0000); a₃ = (-14.6453, 2.3234, 0.0065). The density is that of r²SCAN+rVV10 in VASP at 600 eV, on a 4×4×2 mesh of k-points, and is tabulated on a grid of 80×80×250 points.

```
       N       E                     dE             d eps       ncg     rms          rms(c)
DAV:   1    -0.247317093449E+03   -0.24732E+03   -0.42645E+00  4936   0.149E+01    0.456E+00
DAV:   2    -0.247312486468E+03    0.46070E-02   -0.43651E-01  4904   0.395E+00    0.299E+00
DAV:   3    -0.247267026909E+03    0.45460E-01   -0.79768E-02  5264   0.287E+00    0.435E-01
DAV:   4    -0.247264581804E+03    0.24451E-02   -0.36574E-02  5240   0.926E-01    0.259E-01
DAV:   5    -0.247260962070E+03    0.36197E-02   -0.70964E-03  5136   0.449E-01    0.150E-01
DAV:   6    -0.247260637836E+03    0.32423E-03   -0.82477E-04  5336   0.195E-01    0.100E-01
DAV:   7    -0.247259853599E+03    0.78424E-03   -0.10229E-03  5872   0.444E-01    0.690E-02
DAV:   8    -0.247259895331E+03   -0.41732E-04   -0.87335E-04  5040   0.152E-01    0.262E-02
DAV:   9    -0.247259911728E+03   -0.16397E-04   -0.11828E-04  5192   0.669E-02    0.198E-02
DAV:  10    -0.247259917394E+03   -0.56663E-05   -0.11594E-05  3088   0.491E-02
   1 F= -.24725992E+03 E0= -.24725992E+03  d E =-.314371E-18
```

This is critic2's table, with the atoms in order of atomic number. Volumes are in bohr³, each of 0.14818 Å³. The last column has the valence electrons in each basin, and the columns cp, ncp and mult, which label the sites, aren't used. Nor are Pop and Lap, the sums of the whole density and its Laplacian, which the cusps spoil.

```
* Integrated atomic properties
# Integrable properties 1 to 4
# Id   cp   ncp   Name  Z   mult     Volume            Pop             Lap          electrons
  1    1    1      H    1   --   2.68345874E+01  6.34594095E-01 -4.30081529E-03  6.33164497E-01
  2    2    1      H    1   --   2.68345874E+01  6.34594095E-01 -4.30081529E-03  6.33164497E-01
  3    3    1      H    1   --   2.57048558E+01  6.20893690E-01 -4.36707971E-02  6.19433224E-01
  4    4    2      H    1   --   2.56127197E+01  6.51096696E-01  2.92140319E-02  6.49714858E-01
  5    5    2      H    1   --   2.56127197E+01  6.51096696E-01  2.92140319E-02  6.49714858E-01
  6    6    1      H    1   --   2.57048558E+01  6.20893690E-01 -4.36707972E-02  6.19433224E-01
  7    7    2      H    1   --   2.47264010E+01  6.38193115E-01 -4.05155973E-03  6.36784995E-01
  8    8    2      H    1   --   2.47264010E+01  6.38193115E-01 -4.05155973E-03  6.36784995E-01
  9    9    3      Li   3   --   1.96159177E+01  2.13233514E+00  1.27703771E-02  2.13226437E+00
  10   10   3      Li   3   --   1.96159177E+01  2.13233514E+00  1.27703771E-02  2.13226437E+00
  11   11   4      Li   3   --   1.97667014E+01  2.13355297E+00  9.94128644E-03  2.13347671E+00
  12   12   4      Li   3   --   1.97667014E+01  2.13355297E+00  9.94128644E-03  2.13347671E+00
  13   13   3      Li   3   --   1.96235516E+01  2.13207345E+00  7.08090116E-03  2.13230709E+00
  14   14   4      Li   3   --   1.97685590E+01  2.13341381E+00  1.61566380E-02  2.13349131E+00
  15   15   4      Li   3   --   1.97685590E+01  2.13341381E+00  1.61566380E-02  2.13349131E+00
  16   16   3      Li   3   --   1.96235516E+01  2.13207345E+00  7.08090117E-03  2.13230709E+00
  17   17   5      Li   3   --   1.97684731E+01  2.13646345E+00  1.26384032E-02  2.13335783E+00
  18   18   5      Li   3   --   1.97684731E+01  2.13646345E+00  1.26384032E-02  2.13335783E+00
  19   19   6      Li   3   --   1.95567356E+01  2.13228984E+00  1.57473631E-02  2.13241645E+00
  20   20   6      Li   3   --   1.95567356E+01  2.13228984E+00  1.57473631E-02  2.13241645E+00
  21   21   7      Li   3   --   1.97613691E+01  2.13360742E+00  1.01281008E-02  2.13351774E+00
  22   22   7      Li   3   --   1.97613691E+01  2.13360742E+00  1.01281008E-02  2.13351774E+00
  23   23   6      Li   3   --   1.95450513E+01  2.13253109E+00  7.60154827E-03  2.13235240E+00
  24   24   7      Li   3   --   1.97612129E+01  2.13376731E+00  1.70451710E-02  2.13351545E+00
  25   25   7      Li   3   --   1.97612129E+01  2.13376731E+00  1.70451710E-02  2.13351545E+00
  26   26   6      Li   3   --   1.95450513E+01  2.13253109E+00  7.60154826E-03  2.13235240E+00
  27   27   8      Li   3   --   1.97665419E+01  2.13665811E+00  1.30670391E-02  2.13338812E+00
  28   28   8      Li   3   --   1.97665419E+01  2.13665811E+00  1.30670391E-02  2.13338812E+00
  29   29   9      N    7   --   1.25459527E+02  8.59608955E+00  1.39256504E-02  6.60288367E+00
  30   30   9      N    7   --   1.25459527E+02  8.59608955E+00  1.39256504E-02  6.60288367E+00
  31   31   9      N    7   --   1.25252451E+02  8.60206734E+00  6.26186208E-03  6.60222680E+00
  32   32   9      N    7   --   1.25252451E+02  8.60206734E+00  6.26186209E-03  6.60222680E+00
  33   33   10     O    8   --   1.26311978E+02  9.71498790E+00 -3.39620808E-02  7.73319341E+00
  34   34   10     O    8   --   1.26311978E+02  9.71498790E+00 -3.39620808E-02  7.73319341E+00
  35   35   11     O    8   --   1.26231083E+02  9.72189726E+00 -2.19213957E-02  7.72965797E+00
  36   36   11     O    8   --   1.26231083E+02  9.72189726E+00 -2.19213957E-02  7.72965797E+00
  37   37   10     O    8   --   1.26312958E+02  9.71495095E+00 -3.30719931E-02  7.73319714E+00
  38   38   10     O    8   --   1.26312958E+02  9.71495095E+00 -3.30719931E-02  7.73319714E+00
  39   39   11     O    8   --   1.26231686E+02  9.72242410E+00 -3.05997306E-02  7.72965797E+00
  40   40   11     O    8   --   1.26231686E+02  9.72242410E+00 -3.05997306E-02  7.72965797E+00
------------------------------------------------------------------------------------------------
  Sum                            2.11122472E+03  1.59907775E+02  1.00655595E-13  1.36000004E+02
```

critic2 took 4.0 s, reading the grids included, with 16 threads (Intel(R) Xeon(R) Processor).

The basins hold 136.000 of the cell's 136 valence electrons, and fill 312.85 of its 312.85 Å³. An atom's charge is the valence count that the calculation gives it, less the electrons N in its basin. Its radius is that of a sphere of the basin's volume.

| Site | Atoms | Fractional position | Valence | N | Charge (e) | Volume (Å³) | Radius (Å) |
| --- | --- | --- | --- | --- | --- | --- | --- |
| Li1 | 4 | 0.372 0.162 0.315 | 3 | 2.132 | +0.868 | 2.91 | 0.89 |
| Li2 | 4 | 0.685 0.922 0.843 | 3 | 2.134 | +0.866 | 2.93 | 0.89 |
| Li3 | 2 | 0.750 0.000 0.000 | 3 | 2.133 | +0.867 | 2.93 | 0.89 |
| Li4 | 4 | 0.887 0.653 0.314 | 3 | 2.132 | +0.868 | 2.90 | 0.88 |
| Li5 | 4 | 0.186 0.421 0.843 | 3 | 2.134 | +0.866 | 2.93 | 0.89 |
| Li6 | 2 | 0.250 0.500 0.000 | 3 | 2.133 | +0.867 | 2.93 | 0.89 |
| H1 | 4 | 0.696 0.643 0.560 | 1 | 0.626 | +0.374 | 3.89 | 0.98 |
| H2 | 4 | 0.550 0.854 0.438 | 1 | 0.643 | +0.357 | 3.73 | 0.96 |
| N | 4 | 0.662 0.946 0.394 | 5 | 6.603 | -1.603 | 18.58 | 1.64 |
| O1 | 4 | 0.468 0.211 0.921 | 6 | 7.733 | -1.733 | 18.72 | 1.65 |
| O2 | 4 | 0.597 0.368 0.236 | 6 | 7.730 | -1.730 | 18.71 | 1.65 |

For an error bar the charges were found again in r²SCAN with lighter settings: 500 eV, a 2×2×1 mesh, a grid of 64×64×216 points and no rVV10.

```
* Integrated atomic properties
# Integrable properties 1 to 4
# Id   cp   ncp   Name  Z   mult     Volume            Pop             Lap          electrons
  1    1    1      H    1   --   2.65025011E+01  6.19847089E-01 -1.10467313E-03  6.18324661E-01
  2    2    1      H    1   --   2.65025011E+01  6.19847089E-01 -1.10467312E-03  6.18324661E-01
  3    3    1      H    1   --   2.49822005E+01  5.97662772E-01 -4.56260649E-02  5.96069672E-01
  4    4    2      H    1   --   2.56325693E+01  6.45852246E-01  3.32830046E-02  6.44440471E-01
  5    5    2      H    1   --   2.56325693E+01  6.45852246E-01  3.32830046E-02  6.44440471E-01
  6    6    1      H    1   --   2.49822005E+01  5.97662772E-01 -4.56260649E-02  5.96069672E-01
  7    7    2      H    1   --   2.41784363E+01  6.14744106E-01  4.14109768E-03  6.13195683E-01
  8    8    2      H    1   --   2.41784363E+01  6.14744106E-01  4.14109768E-03  6.13195683E-01
  9    9    3      Li   3   --   1.96850392E+01  2.13290046E+00  2.02807237E-02  2.13273706E+00
  10   10   3      Li   3   --   1.96850392E+01  2.13290046E+00  2.02807237E-02  2.13273706E+00
  11   11   4      Li   3   --   1.98309611E+01  2.13706151E+00  1.30368531E-02  2.13391137E+00
  12   12   4      Li   3   --   1.98309611E+01  2.13706151E+00  1.30368531E-02  2.13391137E+00
  13   13   3      Li   3   --   1.96988533E+01  2.13421421E+00  1.69294304E-02  2.13282838E+00
  14   14   4      Li   3   --   1.98313833E+01  2.13684632E+00  2.27921540E-02  2.13390505E+00
  15   15   4      Li   3   --   1.98313833E+01  2.13684632E+00  2.27921540E-02  2.13390505E+00
  16   16   3      Li   3   --   1.96988533E+01  2.13421421E+00  1.69294304E-02  2.13282838E+00
  17   17   5      Li   3   --   1.98341702E+01  2.14062676E+00  2.02102850E-02  2.13374557E+00
  18   18   5      Li   3   --   1.98341702E+01  2.14062676E+00  2.02102851E-02  2.13374557E+00
  19   19   6      Li   3   --   1.96311372E+01  2.13397583E+00  1.23525190E-02  2.13297484E+00
  20   20   6      Li   3   --   1.96311372E+01  2.13397583E+00  1.23525190E-02  2.13297484E+00
  21   21   7      Li   3   --   1.98270972E+01  2.13760104E+00  1.14768987E-02  2.13397071E+00
  22   22   7      Li   3   --   1.98270972E+01  2.13760104E+00  1.14768987E-02  2.13397071E+00
  23   23   6      Li   3   --   1.96199567E+01  2.13289844E+00 -1.51302419E-03  2.13292394E+00
  24   24   7      Li   3   --   1.98254346E+01  2.13782435E+00  2.17353780E-02  2.13394691E+00
  25   25   7      Li   3   --   1.98254346E+01  2.13782435E+00  2.17353780E-02  2.13394691E+00
  26   26   6      Li   3   --   1.96199567E+01  2.13289844E+00 -1.51302419E-03  2.13292394E+00
  27   27   8      Li   3   --   1.98325639E+01  2.14096133E+00  2.18225674E-02  2.13378284E+00
  28   28   8      Li   3   --   1.98325639E+01  2.14096133E+00  2.18225674E-02  2.13378284E+00
  29   29   9      N    7   --   1.26073662E+02  8.59848302E+00 -4.84939610E-03  6.63079588E+00
  30   30   9      N    7   --   1.26073662E+02  8.59848302E+00 -4.84939607E-03  6.63079588E+00
  31   31   9      N    7   --   1.26063532E+02  8.61484278E+00 -4.05434594E-03  6.63999607E+00
  32   32   9      N    7   --   1.26063532E+02  8.61484278E+00 -4.05434590E-03  6.63999607E+00
  33   33   10     O    8   --   1.26182295E+02  9.73232658E+00 -4.17183323E-02  7.73237324E+00
  34   34   10     O    8   --   1.26182295E+02  9.73232658E+00 -4.17183323E-02  7.73237324E+00
  35   35   11     O    8   --   1.26098299E+02  9.70908307E+00 -3.42294954E-02  7.72884877E+00
  36   36   11     O    8   --   1.26098299E+02  9.70908307E+00 -3.42294955E-02  7.72884877E+00
  37   37   10     O    8   --   1.26182028E+02  9.73235581E+00 -4.46765453E-02  7.73237203E+00
  38   38   10     O    8   --   1.26182028E+02  9.73235581E+00 -4.46765453E-02  7.73237203E+00
  39   39   11     O    8   --   1.26100240E+02  9.70829866E+00 -2.02890344E-02  7.72885032E+00
  40   40   11     O    8   --   1.26100240E+02  9.70829866E+00 -2.02890344E-02  7.72885032E+00
------------------------------------------------------------------------------------------------
  Sum                            2.11122472E+03  1.59876813E+02 -2.00883407E-12  1.35999987E+02
```

critic2 took 4.6 s, reading the grids included, with 16 threads (Intel(R) Xeon(R) Processor).

Then they were found with those settings in the hybrid HSE06.

```
       N       E                     dE             d eps       ncg     rms          rms(c)
DAV:   1    -0.258089146006E+03   -0.25809E+03   -0.14243E+00   672   0.720E+00    0.215E+00
DAV:   2    -0.258096021452E+03   -0.68754E-02   -0.40771E-02   900   0.130E+00    0.158E+00
DAV:   3    -0.258093054084E+03    0.29674E-02   -0.57750E-03   824   0.423E-01    0.108E+00
DAV:   4    -0.258092697316E+03    0.35677E-03   -0.26580E-03   756   0.283E-01    0.720E-01
DAV:   5    -0.258092599284E+03    0.98032E-04   -0.33679E-04   416   0.124E-01    0.519E-01
DAV:   6    -0.258092492092E+03    0.10719E-03   -0.20701E-04   400   0.932E-02    0.382E-01
DAV:   7    -0.258092422927E+03    0.69165E-04   -0.12503E-04   348   0.779E-02    0.284E-01
DAV:   8    -0.258092379523E+03    0.43404E-04   -0.11485E-04   376   0.578E-02    0.213E-01
DAV:   9    -0.258092351928E+03    0.27595E-04   -0.74228E-05   372   0.574E-02    0.161E-01
DAV:  10    -0.258092332107E+03    0.19821E-04   -0.62062E-05   356   0.438E-02    0.122E-01
DAV:  11    -0.258092317100E+03    0.15007E-04   -0.39562E-05   336   0.456E-02    0.924E-02
DAV:  12    -0.258092304867E+03    0.12234E-04   -0.32266E-05   336   0.317E-02    0.706E-02
DAV:  13    -0.258092294865E+03    0.10001E-04   -0.20254E-05   344   0.354E-02    0.530E-02
DAV:  14    -0.258092286478E+03    0.83876E-05   -0.17272E-05   336   0.232E-02
   1 F= -.25809229E+03 E0= -.25809229E+03  d E =-.433845E-37
```

```
* Integrated atomic properties
# Integrable properties 1 to 4
# Id   cp   ncp   Name  Z   mult     Volume            Pop             Lap          electrons
  1    1    1      H    1   --   2.64264009E+01  6.17954601E-01  9.09156739E-05  6.16602605E-01
  2    2    1      H    1   --   2.64264012E+01  6.17954613E-01  9.09146783E-05  6.16602613E-01
  3    3    1      H    1   --   2.49038607E+01  5.95850477E-01 -4.67471915E-02  5.94414862E-01
  4    4    2      H    1   --   2.56457786E+01  6.47611421E-01  3.29494218E-02  6.46369306E-01
  5    5    2      H    1   --   2.56457781E+01  6.47611407E-01  3.29494223E-02  6.46369289E-01
  6    6    1      H    1   --   2.49038610E+01  5.95850485E-01 -4.67471902E-02  5.94414874E-01
  7    7    2      H    1   --   2.40887002E+01  6.13158431E-01  6.77782474E-03  6.11748968E-01
  8    8    2      H    1   --   2.40887005E+01  6.13158444E-01  6.77782440E-03  6.11748979E-01
  9    9    3      Li   3   --   1.99161513E+01  2.13837266E+00  1.92216466E-02  2.13817091E+00
  10   10   3      Li   3   --   1.99161513E+01  2.13837266E+00  1.92216461E-02  2.13817091E+00
  11   11   4      Li   3   --   2.00687143E+01  2.14195551E+00  1.27591628E-02  2.13869603E+00
  12   12   4      Li   3   --   2.00687143E+01  2.14195551E+00  1.27591628E-02  2.13869603E+00
  13   13   3      Li   3   --   1.99282943E+01  2.13967512E+00  1.70888166E-02  2.13823456E+00
  14   14   4      Li   3   --   2.00712990E+01  2.14176497E+00  2.04646830E-02  2.13871277E+00
  15   15   4      Li   3   --   2.00712991E+01  2.14176497E+00  2.04646826E-02  2.13871277E+00
  16   16   3      Li   3   --   1.99282943E+01  2.13967512E+00  1.70888163E-02  2.13823456E+00
  17   17   5      Li   3   --   2.00746540E+01  2.14563567E+00  1.91176911E-02  2.13864732E+00
  18   18   5      Li   3   --   2.00746540E+01  2.14563567E+00  1.91176925E-02  2.13864732E+00
  19   19   6      Li   3   --   1.98584186E+01  2.13938814E+00  1.06497645E-02  2.13833185E+00
  20   20   6      Li   3   --   1.98584186E+01  2.13938814E+00  1.06497637E-02  2.13833185E+00
  21   21   7      Li   3   --   2.00642510E+01  2.14248990E+00  1.15615374E-02  2.13875078E+00
  22   22   7      Li   3   --   2.00642511E+01  2.14248990E+00  1.15615373E-02  2.13875079E+00
  23   23   6      Li   3   --   1.98474379E+01  2.13829534E+00 -7.62017390E-04  2.13828119E+00
  24   24   7      Li   3   --   2.00639409E+01  2.14272868E+00  1.94966863E-02  2.13874394E+00
  25   25   7      Li   3   --   2.00639409E+01  2.14272868E+00  1.94966861E-02  2.13874394E+00
  26   26   6      Li   3   --   1.98474379E+01  2.13829534E+00 -7.62017220E-04  2.13828120E+00
  27   27   8      Li   3   --   2.00729048E+01  2.14596967E+00  2.04239913E-02  2.13868479E+00
  28   28   8      Li   3   --   2.00729048E+01  2.14596967E+00  2.04239923E-02  2.13868479E+00
  29   29   9      N    7   --   1.26004752E+02  8.59169447E+00 -7.51030374E-03  6.62476122E+00
  30   30   9      N    7   --   1.26004752E+02  8.59169450E+00 -7.51030491E-03  6.62476122E+00
  31   31   9      N    7   --   1.26087769E+02  8.61143662E+00 -8.70390829E-03  6.63736572E+00
  32   32   9      N    7   --   1.26087769E+02  8.61143664E+00 -8.70390751E-03  6.63736576E+00
  33   33   10     O    8   --   1.25682371E+02  9.72259207E+00 -3.62158567E-02  7.72206635E+00
  34   34   10     O    8   --   1.25682371E+02  9.72259207E+00 -3.62158554E-02  7.72206638E+00
  35   35   11     O    8   --   1.25561565E+02  9.69999263E+00 -3.30406276E-02  7.71967147E+00
  36   36   11     O    8   --   1.25561565E+02  9.69999264E+00 -3.30406262E-02  7.71967146E+00
  37   37   10     O    8   --   1.25682508E+02  9.72262449E+00 -3.88493041E-02  7.72206837E+00
  38   38   10     O    8   --   1.25682508E+02  9.72262449E+00 -3.88493027E-02  7.72206839E+00
  39   39   11     O    8   --   1.25562587E+02  9.69920605E+00 -1.87729358E-02  7.71967035E+00
  40   40   11     O    8   --   1.25562587E+02  9.69920605E+00 -1.87729336E-02  7.71967036E+00
------------------------------------------------------------------------------------------------
  Sum                            2.11122472E+03  1.59876794E+02 -3.26780270E-13  1.35999987E+02
```

The error bar is the root of the sum of the squares of the two changes in each element's mean. It covers the settings and the choice between these two functionals, and not the choice of how to divide space.

| Element | First run (e) | Lighter settings (e) | HSE06 (e) | ± |
| --- | --- | --- | --- | --- |
| Li | +0.867 | +0.867 | +0.861 | 0.005 |
| H | +0.365 | +0.382 | +0.383 | 0.017 |
| N | -1.603 | -1.635 | -1.631 | 0.033 |
| O | -1.731 | -1.731 | -1.721 | 0.010 |

Hirshfeld's rule divides space otherwise. It shares the density at each point among the atoms in proportion to their free, neutral densities, and usually gives smaller charges. Here it was applied to the smooth valence density of the first run.

```
* Integrated atomic properties
# Integrable properties 1 to 4
# Id   cp   ncp   Name  Z   mult     Volume            Pop             Lap          electrons
  1    1    1      H    1   --   3.36929162E+01  9.06895042E-01  9.00189632E-01  9.03270122E-01
  2    2    1      H    1   --   3.36929162E+01  9.06895042E-01  9.00189632E-01  9.03270122E-01
  3    3    1      H    1   --   3.36929163E+01  9.06896299E-01  8.99889849E-01  9.03270163E-01
  4    4    2      H    1   --   3.23537697E+01  9.10406969E-01  9.14615732E-01  9.06877283E-01
  5    5    2      H    1   --   3.23537697E+01  9.10406969E-01  9.14615732E-01  9.06877283E-01
  6    6    1      H    1   --   3.36929163E+01  9.06896299E-01  8.99889849E-01  9.03270163E-01
  7    7    2      H    1   --   3.23537697E+01  9.10405578E-01  9.14748247E-01  9.06877287E-01
  8    8    2      H    1   --   3.23537697E+01  9.10405578E-01  9.14748247E-01  9.06877287E-01
  9    9    3      Li   3   --   5.84833050E+01  2.80977362E+00  1.32045634E+00  2.79891956E+00
  10   10   3      Li   3   --   5.84833050E+01  2.80977362E+00  1.32045634E+00  2.79891956E+00
  11   11   4      Li   3   --   5.42472952E+01  2.80698880E+00  1.53997232E+00  2.79921136E+00
  12   12   4      Li   3   --   5.42472952E+01  2.80698880E+00  1.53997232E+00  2.79921136E+00
  13   13   3      Li   3   --   5.84833051E+01  2.80946882E+00  1.32058365E+00  2.79891936E+00
  14   14   4      Li   3   --   5.42472951E+01  2.80683491E+00  1.54003860E+00  2.79921127E+00
  15   15   4      Li   3   --   5.42472951E+01  2.80683491E+00  1.54003860E+00  2.79921127E+00
  16   16   3      Li   3   --   5.84833051E+01  2.80946882E+00  1.32058365E+00  2.79891936E+00
  17   17   5      Li   3   --   5.38703816E+01  2.80547775E+00  1.53083988E+00  2.79469128E+00
  18   18   5      Li   3   --   5.38703816E+01  2.80547775E+00  1.53083988E+00  2.79469128E+00
  19   19   6      Li   3   --   5.83284893E+01  2.80977936E+00  1.31637006E+00  2.79897991E+00
  20   20   6      Li   3   --   5.83284893E+01  2.80977936E+00  1.31637006E+00  2.79897991E+00
  21   21   7      Li   3   --   5.42331046E+01  2.80706015E+00  1.54002289E+00  2.79926464E+00
  22   22   7      Li   3   --   5.42331046E+01  2.80706015E+00  1.54002289E+00  2.79926464E+00
  23   23   6      Li   3   --   5.83284894E+01  2.81008486E+00  1.31623519E+00  2.79898006E+00
  24   24   7      Li   3   --   5.42331046E+01  2.80722245E+00  1.53995043E+00  2.79926472E+00
  25   25   7      Li   3   --   5.42331046E+01  2.80722245E+00  1.53995043E+00  2.79926472E+00
  26   26   6      Li   3   --   5.83284894E+01  2.81008486E+00  1.31623519E+00  2.79898006E+00
  27   27   8      Li   3   --   5.38645429E+01  2.80567525E+00  1.53081348E+00  2.79472461E+00
  28   28   8      Li   3   --   5.38645429E+01  2.80567525E+00  1.53081348E+00  2.79472461E+00
  29   29   9      N    7   --   6.53901621E+01  7.32803490E+00 -3.00697513E+00  5.35326237E+00
  30   30   9      N    7   --   6.53901621E+01  7.32803490E+00 -3.00697513E+00  5.35326237E+00
  31   31   9      N    7   --   6.53901621E+01  7.33466782E+00 -3.00759739E+00  5.35326235E+00
  32   32   9      N    7   --   6.53901621E+01  7.33466782E+00 -3.00759739E+00  5.35326235E+00
  33   33   10     O    8   --   5.82345028E+01  8.37901039E+00 -3.05681697E+00  6.41256336E+00
  34   34   10     O    8   --   5.82345028E+01  8.37901039E+00 -3.05681697E+00  6.41256336E+00
  35   35   11     O    8   --   5.89751725E+01  8.40985386E+00 -2.99824254E+00  6.43294447E+00
  36   36   11     O    8   --   5.89751725E+01  8.40985386E+00 -2.99824254E+00  6.43294447E+00
  37   37   10     O    8   --   5.82345028E+01  8.37896971E+00 -3.05681389E+00  6.41256336E+00
  38   38   10     O    8   --   5.82345028E+01  8.37896971E+00 -3.05681389E+00  6.41256336E+00
  39   39   11     O    8   --   5.89751725E+01  8.41038075E+00 -2.99828040E+00  6.43294446E+00
  40   40   11     O    8   --   5.89751725E+01  8.41038075E+00 -2.99828040E+00  6.43294446E+00
------------------------------------------------------------------------------------------------
  Sum                            2.11122472E+03  1.59907775E+02  3.84181575E-12  1.36000004E+02
```

critic2 took 31.4 s, reading the grids included, with 16 threads (Intel(R) Xeon(R) Processor).

| Element | Valence | Mean N | Hirshfeld charge (e) | Bader charge (e) |
| --- | --- | --- | --- | --- |
| Li | 3 | 2.798 | +0.202 | +0.867 |
| H | 1 | 0.905 | +0.095 | +0.365 |
| N | 5 | 5.353 | -0.353 | -1.603 |
| O | 6 | 6.423 | -0.423 | -1.731 |

The nominal charges are oxidation states that were assumed with the composition, and not calculated, so they need not be this structure's. Against them the mean Bader charges are Li +0.87 for +1 (87%), H +0.37 for +1 (37%), N -1.60 for -3 (53%) and O -1.73 for -2 (87%).

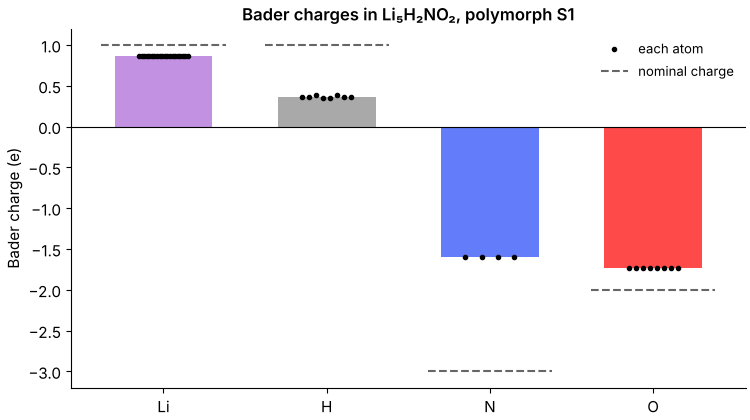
The Bader charge of each atom (dots) and each element's mean (bars), with the assumed nominal charges (dashed).

Neighbours are pairs with no third atom in the sphere that they span, and within 1.2 times either atom's nearest distance, with each distance scaled by the two covalent radii. A contact with under a fifth of the density of the densest one between the same elements is left out, as is one whose line dips twice. Along each pair's straight line the density of all electrons was interpolated, and its least value found. That lies close to the bond critical point of an unbent bond. It is low where closed shells touch, and higher where electrons are shared. Its place divides the distance into two radii.

| Pair | Distance (Å) | In the cell | Least density (e/Å³) | First radius (Å) | Second radius (Å) |
| --- | --- | --- | --- | --- | --- |
| H1–N | 1.021 | 4 | 2.245 | 0.27 | 0.76 |
| H2–N | 1.021 | 4 | 2.247 | 0.27 | 0.76 |
| Li4–N | 1.977 | 4 | 0.191 | 0.73 | 1.25 |
| Li1–N | 1.979 | 4 | 0.191 | 0.73 | 1.25 |
| Li4–N | 2.039 | 4 | 0.209 | 0.73 | 1.30 |
| Li1–N | 2.043 | 4 | 0.208 | 0.74 | 1.31 |
| Li4–O2 | 1.991 | 4 | 0.198 | 0.74 | 1.25 |
| Li1–O2 | 1.995 | 4 | 0.196 | 0.74 | 1.26 |
| Li2–O1 | 1.996 | 4 | 0.195 | 0.74 | 1.26 |
| Li2–O2 | 1.997 | 4 | 0.195 | 0.74 | 1.26 |
| Li5–O1 | 1.997 | 4 | 0.195 | 0.74 | 1.26 |
| Li2–O2 | 1.998 | 4 | 0.194 | 0.74 | 1.26 |
| Li3–O1 | 1.998 | 4 | 0.195 | 0.74 | 1.26 |
| Li5–O2 | 1.998 | 4 | 0.195 | 0.74 | 1.26 |
| Li6–O1 | 1.998 | 4 | 0.195 | 0.74 | 1.26 |
| Li5–O2 | 1.999 | 4 | 0.194 | 0.74 | 1.26 |
| Li6–O1 | 1.999 | 4 | 0.194 | 0.74 | 1.26 |
| Li3–O1 | 2.000 | 4 | 0.194 | 0.74 | 1.26 |
| Li5–O1 | 2.000 | 4 | 0.194 | 0.74 | 1.26 |
| Li2–O1 | 2.002 | 4 | 0.193 | 0.74 | 1.26 |
| Li1–O2 | 2.010 | 4 | 0.189 | 0.74 | 1.27 |
| Li4–O2 | 2.010 | 4 | 0.189 | 0.74 | 1.27 |
| Li5–Li6 | 2.281 | 4 | 0.075 | 1.16 | 1.12 |
| Li2–Li3 | 2.282 | 4 | 0.075 | 1.16 | 1.12 |
| Li4–Li5 | 2.285 | 4 | 0.075 | 1.20 | 1.09 |
| Li1–Li2 | 2.286 | 4 | 0.075 | 1.21 | 1.07 |
| Li1–Li1 | 2.318 | 4 | 0.079 | 1.16 | 1.16 |
| Li2–Li2 | 2.318 | 4 | 0.077 | 1.16 | 1.16 |
| Li3–Li3 | 2.318 | 2 | 0.077 | 1.16 | 1.16 |
| Li4–Li4 | 2.318 | 4 | 0.079 | 1.16 | 1.16 |
| Li5–Li5 | 2.318 | 4 | 0.077 | 1.16 | 1.16 |
| Li6–Li6 | 2.318 | 2 | 0.077 | 1.16 | 1.16 |
| Li3–Li6 | 2.322 | 2 | 0.077 | 1.28 | 1.04 |
| Li2–Li5 | 2.323 | 4 | 0.077 | 1.28 | 1.05 |
| Li1–Li4 | 2.324 | 4 | 0.078 | 1.02 | 1.30 |
| Li2–Li5 | 2.324 | 4 | 0.077 | 1.05 | 1.28 |
| Li3–Li6 | 2.324 | 2 | 0.077 | 1.05 | 1.28 |
| Li1–Li4 | 2.325 | 4 | 0.078 | 1.30 | 1.02 |

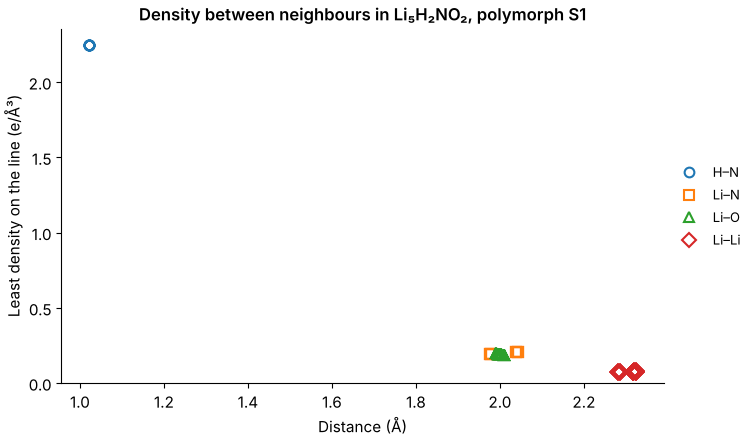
The least electron density on the straight line between each pair of neighbours, against their distance.

This is the density in e/Å³ along the densest contact of each pair of elements, against the share of the way from the first atom to the second.

| Share | H–N, 1.02 Å | Li–N, 2.04 Å | Li–O, 1.99 Å | Li–Li, 2.32 Å |
| --- | --- | --- | --- | --- |
| 0.15 | 2.38 | 3.58 | 3.85 | 2.36 |
| 0.20 | 2.28 | 1.34 | 1.47 | 0.794 |
| 0.25 | 2.25 | 0.556 | 0.608 | 0.299 |
| 0.30 | 2.27 | 0.284 | 0.298 | 0.14 |
| 0.35 | 2.33 | 0.211 | 0.205 | 0.0949 |
| 0.40 | 2.43 | 0.227 | 0.209 | 0.0827 |
| 0.45 | 2.58 | 0.292 | 0.267 | 0.0801 |
| 0.50 | 2.76 | 0.398 | 0.373 | 0.0802 |
| 0.55 | 2.97 | 0.558 | 0.542 | 0.0792 |
| 0.60 | 3.22 | 0.801 | 0.815 | 0.081 |
| 0.65 | 3.52 | 1.17 | 1.26 | 0.0929 |
| 0.70 | 4.03 | 1.69 | 1.96 | 0.138 |
| 0.75 | 5.46 | 2.42 | 3.03 | 0.299 |
| 0.80 | 10.5 | 3.32 | 4.56 | 0.798 |
| 0.85 | 29.2 | 4.53 | 6.51 | 2.37 |

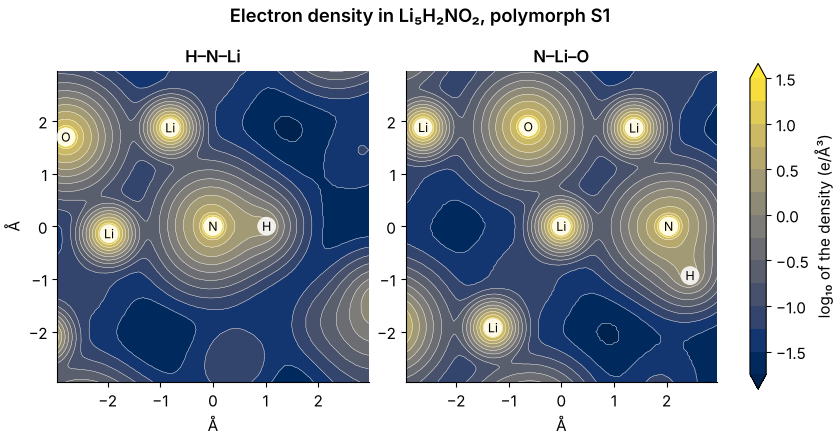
The density of all electrons in planes through H–N–Li and N–Li–O, with contours a quarter of a decade apart. Atoms within 0.35 Å of a plane are labelled.

The electron localisation function, ELF, is near 1 where electrons pair, 0.5 in a uniform gas, and near 0 between closed shells. It was found from the smooth valence orbitals on a grid of 28×28×90 points, so it is only qualitative near a nucleus, and means nothing inside the cores. These are its values along the same lines.

| Share | H–N | Li–N | Li–O | Li–Li |
| --- | --- | --- | --- | --- |
| 0.25 | 0.98 | 0.35 | 0.46 | 0.18 |
| 0.30 | 0.97 | 0.03 | 0.07 | 0.00 |
| 0.35 | 0.95 | 0.02 | 0.02 | 0.03 |
| 0.40 | 0.93 | 0.17 | 0.09 | 0.03 |
| 0.45 | 0.90 | 0.53 | 0.31 | 0.04 |
| 0.50 | 0.85 | 0.82 | 0.59 | 0.05 |
| 0.55 | 0.79 | 0.89 | 0.74 | 0.04 |
| 0.60 | 0.70 | 0.91 | 0.80 | 0.03 |
| 0.65 | 0.58 | 0.92 | 0.83 | 0.02 |
| 0.70 | 0.44 | 0.91 | 0.84 | 0.02 |
| 0.75 | 0.31 | 0.88 | 0.82 | 0.19 |

| Pair | Mean ELF where the density is least |
| --- | --- |
| H–N | 0.98 |
| Li–N | 0.03 |
| Li–O | 0.03 |
| Li–Li | 0.04 |

Its maxima above 0.6 that lie over 0.45 Å from every nucleus mark bonding pairs, lone pairs, or the closed outer shell of an anion or a cation. One this close to a heavy atom can lie inside its core. In a void with almost no density the function is unreliable. Those over 0.5 Å beyond the nearest atom's covalent radius aren't listed. This is the highest beside each site.

| Nearest site | ELF | Fractional position | Distance (Å) | Next nearest | Its distance (Å) |
| --- | --- | --- | --- | --- | --- |
| N | 0.92 | 0.571 0.036 0.367 | 0.73 | Li1 | 1.32 |
| O1 | 0.84 | 0.036 0.786 0.900 | 0.62 | Li2 | 1.38 |
| O2 | 0.84 | 0.429 0.536 0.733 | 0.61 | Li4 | 1.42 |

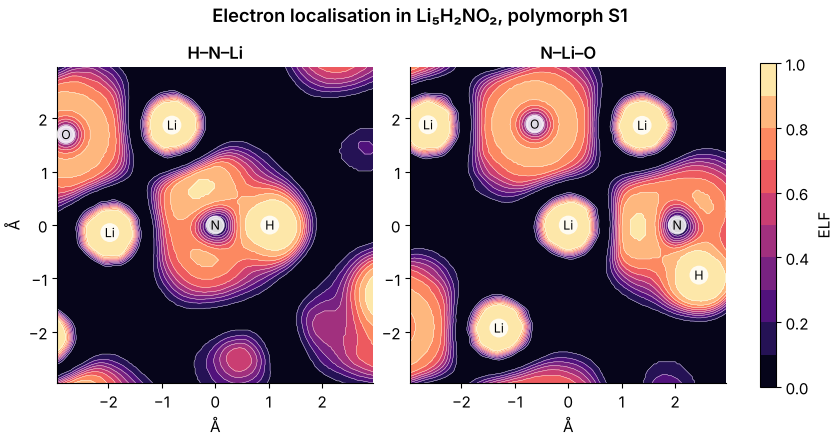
The electron localisation function of the valence electrons in planes through H–N–Li and N–Li–O. Atoms within 0.35 Å of a plane are labelled, and values inside their cores mean nothing. Any specks or ragged edges where the density is low are numerical noise.

VASP averages an electron's electrostatic energy in the smooth density over a small sphere round each nucleus. Between atoms of one element, a lower energy tends to bind the core electrons more tightly. It isn't a core level, which also feels exchange and correlation, and the true shape of the atom's own shells inside its sphere. So calculated core levels can split by more or less. These are VASP's values in eV, with the atoms in order of atomic number.

```
 average (electrostatic) potential at core
       1 -36.4633       2 -36.4633       3 -36.4634       4 -36.4877       5 -36.4877
       6 -36.4634       7 -36.4877       8 -36.4877       9 -42.1306      10 -42.1306
      11 -42.0723      12 -42.0723      13 -42.1300      14 -42.0722      15 -42.0722
      16 -42.1300      17 -42.0732      18 -42.0732      19 -42.1304      20 -42.1304
      21 -42.0724      22 -42.0724      23 -42.1317      24 -42.0720      25 -42.0720
      26 -42.1317      27 -42.0747      28 -42.0747      29-123.3041      30-123.3041
      31-123.3041      32-123.3041      33-120.6566      34-120.6566      35-120.6617
      36-120.6617      37-120.6566      38-120.6566      39-120.6617      40-120.6617
```

| Site | Energy at the core (eV) | Below the element's mean (eV) | Madelung potential of the Bader charges (V) | Of the nominal charges (V) |
| --- | --- | --- | --- | --- |
| Li1 | -42.130 | +0.03 | -10.62 | -13.84 |
| Li2 | -42.072 | -0.02 | -10.47 | -14.25 |
| Li3 | -42.073 | -0.02 | -10.48 | -14.25 |
| Li4 | -42.131 | +0.04 | -10.65 | -13.84 |
| Li5 | -42.072 | -0.02 | -10.47 | -14.25 |
| Li6 | -42.075 | -0.02 | -10.47 | -14.25 |
| H1 | -36.463 | -0.01 | -12.21 | -19.37 |
| H2 | -36.488 | +0.01 | -12.01 | -19.36 |
| N | -123.304 | 0.00 | +20.49 | +43.89 |
| O1 | -120.657 | 0.00 | +20.98 | +22.05 |
| O2 | -120.662 | 0.00 | +20.89 | +22.19 |

The Madelung potentials are Ewald sums over point charges at the other nuclei. A higher one binds electrons more tightly, but it leaves out the atom's own charge and the shapes of its neighbours, so it need not follow small shifts. Their energy, E = ½ Σ qV, is -7.99 eV per atom with the Bader charges and -16.47 with the nominal ones.

## Powder patterns and thermal motion of polymorph S1

DFT here is VASP in r²SCAN+rVV10.

The phonons here are calculated in the learned interatomic potential that was used for the structure search.

A powder pattern is how a laboratory would recognise the phase. The lines' places follow from the cell by Bragg's law, λ = 2d sin θ, and their strengths from the structure factor F = Σ f·exp(−2π² g·U·g)·exp(2πi g·r), summed over the atoms. Here g is the reciprocal vector of length 1/d, r an atom's place, U its tensor of mean square displacements, and f its scattering strength. For X-rays f starts at the atomic number and falls with sin θ/λ, and for neutrons it's a fixed length, which doesn't grow with the atomic number. Both come from standard tables for neutral, natural atoms. The wavelength is set to λ = 1.5406 Å (copper Kα₁) throughout.

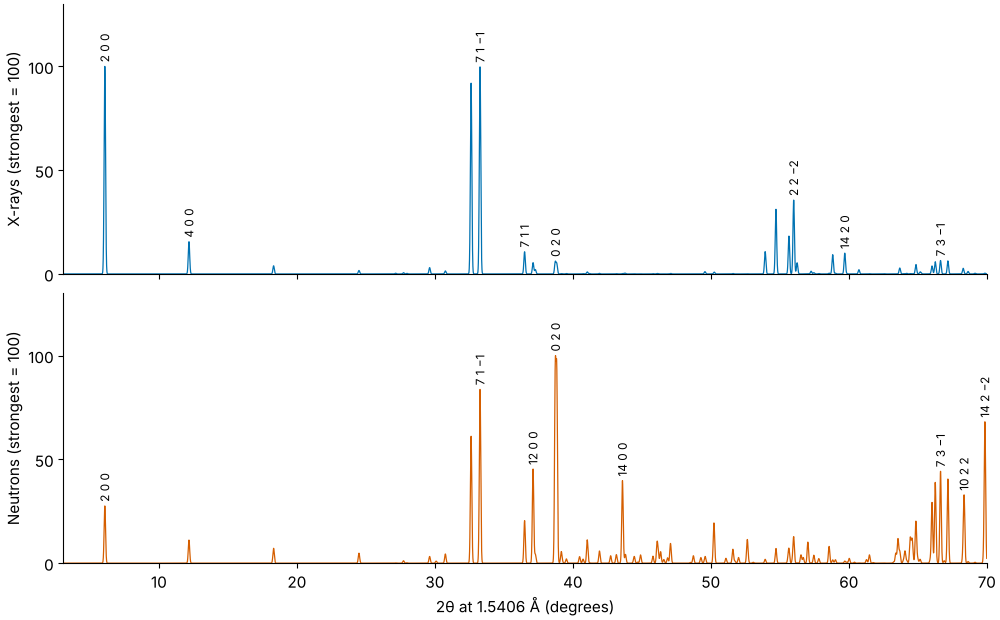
The calculated powder pattern of S1, for X-rays (top) and neutrons (bottom). Lines are given a full width of 0.12°, and some strong peaks are labelled, in the conventional cell of S1, by the reflection that adds the most at their top.

### Polymorph S1

DFT's static cell, in C2/c, has a = 29.291, b = 4.647 and c = 4.636 Å, with α = 90.0°, β = 97.4° and γ = 90.0°. No thermal expansion could be calculated for it, so that cell is used, and a warm sample's lines would shift.

Its harmonic phonons in the learned potential couldn't be calculated, so no thermal factors are applied, and the lines at high angles are too strong.

#### The strongest X-ray line, worked through

For 2 0 0, d = 14.5220 Å, so 2θ = 6.08° and sin θ/λ = 0.0344 per Å. Each element's sum is over its atoms in the calculated cell of 40, and holds their phases.

| Element | f (electrons) | Sum, real part | Imaginary part |
| --- | --- | --- | --- |
| H | 0.98 | −7.416 | 0.000 |
| Li | 2.85 | 5.254 | 0.000 |
| N | 6.89 | −3.150 | 0.000 |
| O | 7.90 | 3.884 | 0.000 |

Adding f times each sum gives |F| = 16.7 electrons. The line's strength is |F|² times the number of equivalent reflections, 2, times the Lorentz and polarisation factor (1 + cos²2θ)/(sin²θ·cos θ) = 707.8. Neutrons have the same form without the factor 1 + cos²2θ.

#### Lines

From 2θ = 3.1° to 70°, 95 distinct reflections reach 1% of the strongest for X-rays or for neutrons. Reflections that overlap are listed apart.

| h k l | d (Å) | 2θ (°) | Equivalents | X-ray F (electrons) | X-ray strength (strongest = 100) | Neutron F (fm) | Neutron strength (strongest = 100) |
| --- | --- | --- | --- | --- | --- | --- | --- |
| 2 0 0 | 14.5220 | 6.08 | 2 | 16.7 | 100.0 | 10.8 | 31.0 |
| 4 0 0 | 7.2610 | 12.18 | 2 | 13.2 | 15.5 | 13.7 | 12.5 |
| 6 0 0 | 4.8407 | 18.31 | 2 | 10.1 | 3.9 | 16.4 | 8.0 |
| 8 0 0 | 3.6305 | 24.50 | 2 | 8.9 | 1.7 | 17.8 | 5.4 |
| 1 1 1 | 3.2149 | 27.73 | 4 | 4.4 | 0.6 | 6.9 | 1.3 |
| 3 1 1 | 3.0135 | 29.62 | 4 | 10.4 | 3.1 | 12.4 | 3.6 |
| 5 1 −1 | 2.9674 | 30.09 | 4 | 0.4 | 0.0 | 6.9 | 1.1 |
| 10 0 0 | 2.9044 | 30.76 | 2 | 10.6 | 1.4 | 21.2 | 5.0 |
| 5 1 1 | 2.7424 | 32.63 | 4 | 63.4 | 91.9 | 59.0 | 68.9 |
| 7 1 −1 | 2.6906 | 33.27 | 4 | 67.4 | 99.8 | 70.4 | 94.4 |
| 7 1 1 | 2.4596 | 36.50 | 4 | 24.4 | 10.7 | 37.9 | 23.1 |
| 12 0 0 | 2.4203 | 37.12 | 2 | 25.1 | 5.4 | 80.9 | 51.1 |
| 9 1 −1 | 2.4099 | 37.28 | 4 | 11.1 | 2.1 | 17.4 | 4.7 |
| 0 2 0 | 2.3234 | 38.72 | 2 | 26.7 | 5.6 | 117.7 | 100.0 |
| 2 0 −2 | 2.3171 | 38.83 | 2 | 24.6 | 4.7 | 116.7 | 97.8 |
| 0 0 2 | 2.2985 | 39.16 | 2 | 3.9 | 0.1 | 29.3 | 6.1 |
| 4 0 −2 | 2.2779 | 39.53 | 2 | 5.4 | 0.2 | 18.2 | 2.3 |
| 2 0 2 | 2.2262 | 40.49 | 2 | 0.9 | 0.0 | 23.0 | 3.5 |
| 4 2 0 | 2.2129 | 40.74 | 4 | 3.2 | 0.1 | 12.8 | 2.2 |
| 9 1 1 | 2.1973 | 41.04 | 4 | 8.4 | 1.0 | 31.2 | 12.7 |
| 11 1 −1 | 2.1530 | 41.93 | 4 | 4.6 | 0.3 | 23.0 | 6.6 |
| 4 0 2 | 2.1140 | 42.74 | 2 | 1.2 | 0.0 | 25.7 | 4.0 |
| 6 2 0 | 2.0946 | 43.15 | 4 | 3.2 | 0.1 | 19.7 | 4.6 |
| 14 0 0 | 2.0746 | 43.59 | 2 | 5.0 | 0.2 | 84.8 | 42.0 |
| 0 2 1 | 2.0736 | 43.61 | 4 | 1.4 | 0.0 | 10.2 | 1.2 |
| 1 1 −2 | 2.0721 | 43.65 | 4 | 2.6 | 0.1 | 15.4 | 2.8 |
| 3 1 −2 | 2.0645 | 43.82 | 4 | 3.4 | 0.1 | 19.9 | 4.6 |
| 2 2 1 | 2.0362 | 44.46 | 4 | 2.5 | 0.1 | 16.8 | 3.2 |
| 5 1 −2 | 2.0169 | 44.91 | 4 | 2.5 | 0.1 | 20.0 | 4.5 |
| 6 0 2 | 1.9794 | 45.80 | 2 | 5.3 | 0.2 | 26.6 | 3.8 |
| 11 1 1 | 1.9672 | 46.10 | 4 | 4.6 | 0.2 | 31.7 | 10.6 |
| 4 2 1 | 1.9639 | 46.19 | 4 | 2.4 | 0.1 | 20.2 | 4.3 |
| 8 2 0 | 1.9570 | 46.36 | 4 | 0.1 | 0.0 | 24.3 | 6.2 |
| 6 2 −1 | 1.9477 | 46.59 | 4 | 1.9 | 0.0 | 13.7 | 2.0 |
| 7 1 −2 | 1.9370 | 46.87 | 4 | 0.9 | 0.0 | 16.8 | 2.9 |
| 13 1 −1 | 1.9290 | 47.07 | 4 | 2.0 | 0.0 | 30.2 | 9.3 |
| 10 0 −2 | 1.9280 | 47.10 | 2 | 6.6 | 0.2 | 17.1 | 1.5 |
| 6 2 1 | 1.8670 | 48.73 | 4 | 1.8 | 0.0 | 20.4 | 4.0 |
| 8 2 −1 | 1.8477 | 49.28 | 4 | 1.3 | 0.0 | 17.9 | 3.0 |
| 8 0 2 | 1.8375 | 49.57 | 2 | 15.8 | 1.1 | 23.3 | 2.5 |
| 9 1 −2 | 1.8359 | 49.62 | 4 | 0.3 | 0.0 | 12.4 | 1.4 |
| 16 0 0 | 1.8153 | 50.22 | 2 | 0.9 | 0.0 | 60.5 | 16.8 |
| 10 2 0 | 1.8143 | 50.25 | 4 | 10.0 | 0.9 | 24.8 | 5.6 |
| 12 0 −2 | 1.7862 | 51.09 | 2 | 0.4 | 0.0 | 24.2 | 2.6 |
| 13 1 1 | 1.7700 | 51.60 | 4 | 5.3 | 0.2 | 29.3 | 7.5 |
| 7 1 2 | 1.7655 | 51.74 | 4 | 0.3 | 0.0 | 11.3 | 1.1 |
| 8 2 1 | 1.7570 | 52.01 | 4 | 1.6 | 0.0 | 18.8 | 3.1 |
| 15 1 −1 | 1.7375 | 52.64 | 4 | 2.9 | 0.1 | 34.4 | 10.1 |
| 10 2 −1 | 1.7363 | 52.67 | 4 | 1.2 | 0.0 | 20.1 | 3.4 |
| 10 0 2 | 1.6985 | 53.94 | 2 | 53.7 | 10.7 | 22.5 | 2.1 |
| 12 2 0 | 1.6761 | 54.72 | 4 | 65.7 | 31.1 | 31.5 | 7.9 |
| 9 1 2 | 1.6518 | 55.60 | 4 | 0.6 | 0.0 | 15.9 | 2.0 |
| 14 0 −2 | 1.6500 | 55.66 | 2 | 72.5 | 18.2 | 43.1 | 7.2 |
| 10 2 1 | 1.6429 | 55.92 | 4 | 1.6 | 0.0 | 15.1 | 1.7 |
| 2 2 −2 | 1.6407 | 56.00 | 4 | 72.1 | 35.6 | 42.5 | 13.9 |
| 0 2 2 | 1.6340 | 56.25 | 4 | 28.2 | 5.4 | 4.5 | 0.2 |
| 4 2 −2 | 1.6266 | 56.53 | 4 | 0.9 | 0.0 | 24.4 | 4.5 |
| 12 2 −1 | 1.6222 | 56.70 | 4 | 1.6 | 0.0 | 20.1 | 3.0 |
| 18 0 0 | 1.6136 | 57.03 | 2 | 0.7 | 0.0 | 55.3 | 11.4 |
| 2 2 2 | 1.6074 | 57.27 | 4 | 14.2 | 1.3 | 4.8 | 0.2 |
| 15 1 1 | 1.6024 | 57.46 | 4 | 9.7 | 0.6 | 24.1 | 4.3 |
| 6 2 −2 | 1.5933 | 57.82 | 4 | 5.6 | 0.2 | 18.4 | 2.5 |
| 17 1 −1 | 1.5748 | 58.57 | 4 | 7.9 | 0.4 | 35.6 | 9.1 |
| 12 0 2 | 1.5684 | 58.83 | 2 | 55.2 | 9.3 | 22.2 | 1.8 |
| 4 2 2 | 1.5636 | 59.03 | 4 | 7.8 | 0.4 | 16.2 | 1.9 |
| 14 2 0 | 1.5475 | 59.71 | 4 | 41.1 | 10.0 | 12.6 | 1.1 |
| 11 1 2 | 1.5399 | 60.03 | 4 | 1.6 | 0.0 | 19.4 | 2.6 |
| 16 0 −2 | 1.5238 | 60.73 | 2 | 26.7 | 2.0 | 5.5 | 0.1 |
| 14 2 −1 | 1.5114 | 61.28 | 4 | 1.6 | 0.0 | 16.9 | 1.9 |
| 6 2 2 | 1.5067 | 61.49 | 4 | 4.3 | 0.1 | 26.0 | 4.5 |
| 3 1 −3 | 1.4658 | 63.40 | 4 | 2.5 | 0.0 | 28.9 | 5.3 |
| 1 3 1 | 1.4630 | 63.54 | 4 | 0.4 | 0.0 | 23.6 | 3.5 |
| 1 1 −3 | 1.4625 | 63.57 | 4 | 2.2 | 0.0 | 39.3 | 9.8 |
| 17 1 1 | 1.4599 | 63.69 | 4 | 23.5 | 2.8 | 30.8 | 6.0 |
| 5 1 −3 | 1.4544 | 63.96 | 4 | 4.8 | 0.1 | 15.0 | 1.4 |
| 20 0 0 | 1.4522 | 64.07 | 2 | 5.7 | 0.1 | 45.5 | 6.5 |
| 14 0 2 | 1.4495 | 64.20 | 2 | 10.7 | 0.3 | 20.8 | 1.4 |
| 1 1 3 | 1.4446 | 64.45 | 4 | 6.1 | 0.2 | 45.9 | 13.1 |
| 3 3 1 | 1.4425 | 64.55 | 4 | 3.3 | 0.1 | 35.7 | 7.9 |
| 8 2 2 | 1.4412 | 64.62 | 4 | 3.1 | 0.0 | 36.0 | 8.0 |
| 5 3 −1 | 1.4373 | 64.81 | 4 | 1.9 | 0.0 | 20.1 | 2.5 |
| 19 1 −1 | 1.4363 | 64.86 | 4 | 30.2 | 4.5 | 58.5 | 21.1 |
| 13 1 2 | 1.4339 | 64.99 | 4 | 2.2 | 0.0 | 19.9 | 2.4 |
| 16 2 0 | 1.4304 | 65.16 | 4 | 12.7 | 0.8 | 18.4 | 2.1 |
| 12 2 −2 | 1.4161 | 65.91 | 4 | 3.8 | 0.1 | 17.8 | 1.9 |
| 3 1 3 | 1.4138 | 66.03 | 4 | 28.4 | 3.8 | 73.9 | 32.9 |
| 5 3 1 | 1.4094 | 66.26 | 4 | 34.2 | 5.5 | 85.5 | 43.8 |
| 7 3 −1 | 1.4022 | 66.65 | 4 | 37.3 | 6.5 | 91.6 | 49.8 |
| 17 1 −2 | 1.3972 | 66.91 | 4 | 1.3 | 0.0 | 14.8 | 1.3 |
| 9 1 −3 | 1.3923 | 67.18 | 4 | 37.1 | 6.3 | 88.2 | 45.7 |
| 5 1 3 | 1.3724 | 68.29 | 4 | 24.6 | 2.7 | 32.8 | 6.2 |
| 10 2 2 | 1.3712 | 68.36 | 4 | 5.0 | 0.1 | 77.5 | 34.4 |
| 7 3 1 | 1.3662 | 68.64 | 4 | 16.6 | 1.2 | 12.2 | 0.8 |
| 11 1 −3 | 1.3464 | 69.79 | 4 | 2.0 | 0.0 | 25.7 | 3.7 |
| 14 2 −2 | 1.3453 | 69.86 | 4 | 9.2 | 0.4 | 116.2 | 75.2 |

### Limits

Texture, absorption, anomalous scattering and diffuse scattering are left out. No thermal factors or expansion could be calculated for S1, since the calculation of its phonons gave no result. Ordinary hydrogen gives neutrons a large incoherent background, and the deuteride's strengths would differ.

## Optical properties of Li5H2NO2 in polymorph S1

It is one ordered structure, in space group C2/c.

#### Set-up

The cell has 40 atoms, and these vectors in Å, which fix the axes x, y and z and all fractional coordinates: a₁ = (0.5983, 0.0000, -4.5973); a₂ = (0.0000, -4.6469, 0.0000); a₃ = (-14.6453, 2.3234, 0.0065). The ground state is that of r²SCAN+rVV10 in VASP, at 600 eV on a 4×4×2 mesh, with 136 valence electrons.

```
       N       E                     dE             d eps       ncg     rms          rms(c)
DAV:   1    -0.247317093448E+03   -0.24732E+03   -0.42645E+00  4936   0.149E+01    0.456E+00
DAV:   2    -0.247312486468E+03    0.46070E-02   -0.43651E-01  4904   0.395E+00    0.299E+00
DAV:   3    -0.247267026909E+03    0.45460E-01   -0.79768E-02  5264   0.287E+00    0.435E-01
DAV:   4    -0.247264581804E+03    0.24451E-02   -0.36574E-02  5240   0.926E-01    0.259E-01
DAV:   5    -0.247260962071E+03    0.36197E-02   -0.70964E-03  5136   0.449E-01    0.150E-01
DAV:   6    -0.247260637836E+03    0.32423E-03   -0.82477E-04  5336   0.195E-01    0.100E-01
DAV:   7    -0.247259853599E+03    0.78424E-03   -0.10229E-03  5872   0.444E-01    0.690E-02
DAV:   8    -0.247259895331E+03   -0.41732E-04   -0.87335E-04  5040   0.152E-01    0.262E-02
DAV:   9    -0.247259911728E+03   -0.16397E-04   -0.11828E-04  5192   0.669E-02    0.198E-02
DAV:  10    -0.247259917394E+03   -0.56663E-05   -0.11594E-05  3088   0.491E-02
   1 F= -.24725992E+03 E0= -.24725992E+03  d E =-.314371E-18
```

Its density was then held while many empty bands were found on other meshes. ε₂ is the sum of the squared dipoles of all the vertical transitions at each energy, integrated by tetrahedra, and ε₁ follows from it by the Kramers–Kronig relation. This treats electrons and holes as independent, so it has no excitons, no local fields and no transitions that need a phonon. These are the optical run's main settings.

```
ENCUT = 600
NBANDS = 169
ISMEAR = -5
SIGMA = 0.03
METAGGA = R2SCAN
LUSE_VDW = True
BPARAM = 11.95
CPARAM = 0.0093
ICHARG = 11
LOPTICS = True
OMEGAMAX = 120
NEDOS = 12001
CSHIFT = 1e-06
```

#### Convergence

On the 4×4×1 mesh VASP's real part begins with the static tensor:

```
  frequency dependent      REAL DIELECTRIC FUNCTION (independent particle, no local field effects) density-density
     E(ev)        X           Y           Z          XY          YZ          ZX
    0.000000    2.646711    2.678159    2.669449   -0.000000    0.000000   -0.002200
```

On the 6×6×2 mesh VASP's real part begins with the static tensor:

```
  frequency dependent      REAL DIELECTRIC FUNCTION (independent particle, no local field effects) density-density
     E(ev)        X           Y           Z          XY          YZ          ZX
    0.000000    2.654361    2.693328    2.683443   -0.000000    0.000000   -0.002821
```

| Mesh | Distinct points | Bands | Complete to (eV) | Least direct gap (eV) | ε₁(0) along x | Along y | Along z | Mean |
| --- | --- | --- | --- | --- | --- | --- | --- | --- |
| 4×4×1 | 10 | 172 | 25.93 | 4.560 | 2.647 | 2.678 | 2.669 | 2.665 |
| 6×6×2 | 36 | 176 | 26.26 | 4.560 | 2.654 | 2.693 | 2.683 | 2.677 |

A run is complete up to its top band's lowest level, measured from the valence top. VASP rounds the number of bands up to suit its processors, so two meshes can have unlike numbers. The finer mesh is the one used from here on. As a check, the static limit was also summed directly from the dipoles at the mesh's points, as ε = 1 + (8π e²/V) Σ w r²/ΔE, where r² is the squared dipole as a mean over x, y and z, with e² = 14.400 eV Å, V = 312.85 Å³ and w each point's weight with its spins. That gives 2.683, against 2.677 from VASP. Up to 23 eV, where both runs are complete, this sum is 2.608 on the coarser mesh and 2.607 on the finer. The table shows how this sum and the oscillator strengths build up with the transitions' energy.

| Up to (eV) | ε₁(0) so far | Electrons' worth of strength |
| --- | --- | --- |
| 5 | 1.016 | 0.09 |
| 6 | 1.060 | 0.39 |
| 7 | 1.137 | 1.16 |
| 8 | 1.382 | 4.38 |
| 9 | 1.618 | 8.26 |
| 10 | 1.807 | 12.09 |
| 11 | 1.877 | 13.83 |
| 12 | 1.959 | 16.34 |
| 14 | 2.204 | 25.78 |
| 16 | 2.414 | 36.30 |
| 18 | 2.506 | 42.29 |
| 20 | 2.560 | 46.67 |
| 22 | 2.596 | 50.31 |
| 24 | 2.616 | 52.62 |
| 26 | 2.634 | 55.16 |
| 28 | 2.652 | 58.27 |
| 30 | 2.663 | 60.20 |
| all | 2.683 | 73.39 |

A complete set of bands would give about the cell's 136 electrons, so 63 are missing, all in transitions above 26.26 eV. One electron's strength at the energy ΔE adds (4π e² ħ²/mV)/ΔE² = 4.41 eV²/ΔE² to the static permittivity. So the permittivity here is too low, by at most 63 × 4.41/26.26² = 0.40, and by less as far as those transitions lie higher.

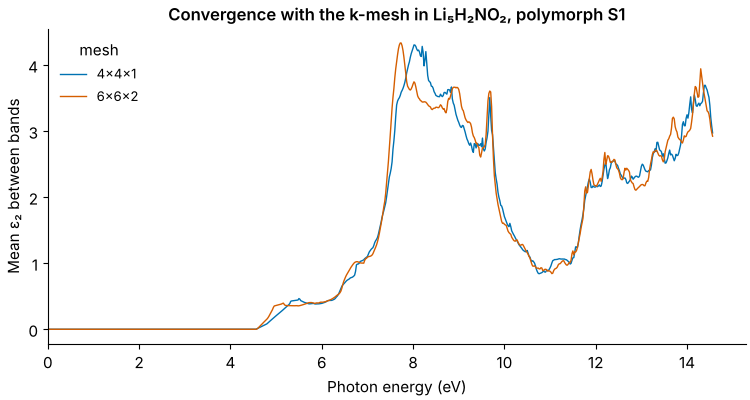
The mean ε₂ of transitions between bands on each k-mesh, as calculated, with no shift and no further smoothing.

#### The gap

The band edges were sought on the finer mesh and in a further run at the held density, at Γ and at the band edges' own points. These are VASP's levels in eV round the gap, where the edges and the least direct gap lie.

```
 k-point     1 :       0.0000    0.0000    0.0000
  band No.  band energies     occupation
     67       0.4963      2.00000
     68       0.6915      2.00000
     69       5.2518      0.00000
     70       6.0530      0.00000
```

So r²SCAN+rVV10 has the valence top at Γ and the conduction bottom at Γ, and its gap is 5.2518 − 0.6915 = 4.560 eV. The least direct gap is 4.560 eV, at Γ.

A semilocal functional tends to make gaps too narrow, so the levels were calculated again in the hybrid HSE06. A gap needs fewer k-points than a spectrum does. It was run at 500 eV on a 3×3×1 mesh, with the band edges' own points added at no weight where the mesh lacks them. r²SCAN was run first with the same settings and no rVV10, to give the starting orbitals and a gap to compare with.

```
 k-point     1 :       0.0000    0.0000    0.0000
  band No.  band energies     occupation
     67       0.5075      2.00000
     68       0.7006      2.00000
     69       5.3316      0.00000
     70       6.1238      0.00000
```

Its gap is 5.3316 − 0.7006 = 4.631 eV, and its least direct gap among these few points 4.631 eV. The hybrid then took these settings and cycles.

```
ENCUT = 500
NBANDS = 96
GGA = PE
LHFCALC = True
HFSCREEN = 0.20787
PRECFOCK = Fast
```

```
       N       E                     dE             d eps       ncg     rms          rms(c)
DAV:   1    -0.258049234336E+03   -0.25805E+03   -0.14006E+00   992   0.630E+00    0.213E+00
DAV:   2    -0.258055843415E+03   -0.66091E-02   -0.39564E-02  1344   0.111E+00    0.157E+00
DAV:   3    -0.258053046874E+03    0.27965E-02   -0.49079E-03  1280   0.371E-01    0.106E+00
DAV:   4    -0.258052718751E+03    0.32812E-03   -0.22116E-03  1280   0.236E-01    0.713E-01
DAV:   5    -0.258052615240E+03    0.10351E-03   -0.22402E-04   752   0.102E-01    0.517E-01
DAV:   6    -0.258052511472E+03    0.10377E-03   -0.17382E-04   720   0.731E-02    0.381E-01
DAV:   7    -0.258052447205E+03    0.64267E-04   -0.80146E-05   720   0.606E-02
   1 F= -.25805245E+03 E0= -.25805245E+03  d E =-.176697E-52
```

These are its levels at every point that was run.

```
 k-point     1 :       0.0000    0.0000    0.0000
  band No.  band energies     occupation
     67      -0.2435      2.00000
     68      -0.0390      2.00000
     69       5.5560      0.00000
     70       6.1963      0.00000
 k-point     2 :       0.3333    0.0000    0.0000
  band No.  band energies     occupation
     67      -0.3979      2.00000
     68      -0.3084      2.00000
     69       6.4744      0.00000
     70       7.1208      0.00000
 k-point     3 :       0.0000    0.3333    0.0000
  band No.  band energies     occupation
     67      -0.4351      2.00000
     68      -0.3013      2.00000
     69       6.4762      0.00000
     70       7.1361      0.00000
 k-point     4 :       0.3333    0.3333    0.0000
  band No.  band energies     occupation
     67      -0.3087      2.00000
     68      -0.2468      2.00000
     69       7.1218      0.00000
     70       8.1324      0.00000
 k-point     5 :      -0.3333    0.3333    0.0000
  band No.  band energies     occupation
     67      -0.3089      2.00000
     68      -0.2452      2.00000
     69       7.1187      0.00000
     70       8.1038      0.00000
```

The valence top lies at Γ and the conduction bottom at Γ, so the gap is 5.5560 − (-0.0390) = 5.595 eV. Among these points the least direct gap is 5.595 eV, at Γ. At the same settings the hybrid thus changes the gap by +0.964 eV. Those settings, with no rVV10, a lower cutoff and fewer points, take the gap from r²SCAN+rVV10's 4.560 to 4.631 eV, which no error bar here covers. Against the gap of the spectrum's own bands, HSE06's lies 5.5950 − 4.5603 = 1.0347 eV higher. Moving all their empty levels up by that puts their least direct gap at 4.560 + 1.035 = 5.59 eV.

For an error bar both were run again on a 2×2×1 mesh. First r²SCAN, then HSE06:

```
 k-point     1 :       0.0000    0.0000    0.0000
  band No.  band energies     occupation
     67       0.5105      2.00000
     68       0.7037      2.00000
     69       5.3327      0.00000
     70       6.1250      0.00000
```

```
 k-point     1 :       0.0000    0.0000    0.0000
  band No.  band energies     occupation
     67      -0.2500      2.00000
     68      -0.0460      2.00000
     69       5.5646      0.00000
     70       6.2064      0.00000
```

Here the gaps are 5.3327 − 0.7037 = 4.629 eV and 5.5646 − (-0.0460) = 5.611 eV, so the hybrid's change is +0.982 eV. HSE06's gaps on the two meshes differ by |5.5950 − 5.6106| = 0.0156 eV.

Spin–orbit coupling was left out, since no p, d or f shell of arsenic or a heavier element makes up 5% of either band edge.

#### Which transitions are allowed

A transition's oscillator strength along an axis is f = ΔE |r|² / (ħ²/2m), with r the dipole between its two states, read from VASP's file WAVEDER. It is added up over degenerate levels, for one spin. ħ²/2m is 3.810 eV Å². Here and below, physical constants are CODATA's. V1 is the highest filled band and C1 the lowest empty one. Here a transition counts as allowed if f reaches 0.05 along some axis, as forbidden if it stays under 0.001, and as weak in between. These are the lowest at the points of the further run, among those from at most the 11 highest filled bands to at most the 7 lowest empty ones, with r²SCAN+rVV10's own energies.

At Γ:

| ΔE (eV) | From | To | r² along x, y, z (Å²) | f along x | f along y | f along z | Kind |
| --- | --- | --- | --- | --- | --- | --- | --- |
| 4.560 | V1 (N p 79% and O p 15%) | C1 (N s 36%, N p 31% and H p 17%) | 0.0000, 0.8261, 0.0000 | 0.0000 | 0.9888 | 0.0000 | allowed |
| 4.756 | V2 (N p 77% and O p 16%) | C1 (N s 36%, N p 31% and H p 17%) | 0.0000, 0.0000, 0.0000 | 0.0000 | 0.0000 | 0.0000 | forbidden |
| 4.796 | V3 (N p 79% and O p 14%) | C1 (N s 36%, N p 31% and H p 17%) | 0.0000, 0.0000, 0.0000 | 0.0000 | 0.0000 | 0.0000 | forbidden |
| 4.801 | V4 (N p 67% and O p 28%) | C1 (N s 36%, N p 31% and H p 17%) | 0.0110, 0.0000, 0.7228 | 0.0139 | 0.0000 | 0.9109 | allowed |
| 5.107 | V5 (O p 94%) | C1 (N s 36%, N p 31% and H p 17%) | 0.3190, 0.0000, 0.0092 | 0.4276 | 0.0000 | 0.0123 | allowed |
| 5.205 | V6 (O p 92%) | C1 (N s 36%, N p 31% and H p 17%) | 0.0000, 0.0030, 0.0000 | 0.0000 | 0.0041 | 0.0000 | weak |
| 5.225 | V7 (O p 84% and N p 13%) | C1 (N s 36%, N p 31% and H p 17%) | 0.0000, 0.0000, 0.0043 | 0.0000 | 0.0000 | 0.0058 | weak |
| 5.361 | V1 (N p 79% and O p 15%) | C2 (Li p 57% and O s 25%) | 0.0000, 0.0000, 0.0000 | 0.0000 | 0.0000 | 0.0000 | forbidden |
| 5.557 | V2 (N p 77% and O p 16%) | C2 (Li p 57% and O s 25%) | 0.0000, 0.0050, 0.0000 | 0.0000 | 0.0073 | 0.0000 | weak |
| 5.597 | V3 (N p 79% and O p 14%) | C2 (Li p 57% and O s 25%) | 0.0006, 0.0000, 0.0035 | 0.0008 | 0.0000 | 0.0052 | weak |
| 5.603 | V4 (N p 67% and O p 28%) | C2 (Li p 57% and O s 25%) | 0.0000, 0.0000, 0.0000 | 0.0000 | 0.0000 | 0.0000 | forbidden |
| 5.605 | V8 (O p 89%) | C1 (N s 36%, N p 31% and H p 17%) | 0.0000, 0.0000, 0.0000 | 0.0000 | 0.0000 | 0.0000 | forbidden |

The lowest transition, at Γ, goes from N p 79% and O p 15% to N s 36%, N p 31% and H p 17%. It is allowed, with f = 0.989 along y.

#### The spectrum

These are rows of VASP's imaginary part, every 0.1 eV and then every 0.5, on the 6×6×2 mesh, from just under the gap, before any shift.

```
  frequency dependent IMAGINARY DIELECTRIC FUNCTION (independent particle, no local field effects) density-density
     E(ev)      X         Y         Z        XY        YZ        ZX
    4.300000    0.000000    0.000000    0.000000    0.000000    0.000000    0.000000
    4.400000    0.000000    0.000000    0.000000    0.000000    0.000000    0.000000
    4.500000    0.000000    0.000000    0.000000    0.000000    0.000000    0.000000
    4.600000    0.000023    0.043262    0.000915   -0.000000    0.000000   -0.000118
    4.700000    0.000149    0.252597    0.005852   -0.000000    0.000000   -0.000755
    4.800000    0.000459    0.450097    0.012349   -0.000000    0.000000   -0.001578
    4.900000    0.003419    0.636639    0.171508   -0.000000    0.000000   -0.019816
    5.000000    0.007541    0.686209    0.388652   -0.000000    0.000000   -0.045295
    5.100000    0.011413    0.551088    0.573514   -0.000000    0.000000   -0.066594
    5.200000    0.036519    0.427618    0.619434   -0.000000    0.000000   -0.067510
    5.300000    0.088632    0.437837    0.545407   -0.000000    0.000000   -0.050016
    5.400000    0.141403    0.448740    0.477908   -0.000000    0.000000   -0.033451
    5.500000    0.156261    0.458680    0.452291   -0.000000    0.000000   -0.027759
    5.600000    0.184060    0.466627    0.471176   -0.000000    0.000000   -0.025027
    5.700000    0.231583    0.474146    0.491908   -0.000000    0.000000   -0.019365
    5.800000    0.275923    0.422116    0.506354   -0.000000    0.000000   -0.014210
    5.900000    0.265928    0.402093    0.527949   -0.000000    0.000000   -0.020305
    6.000000    0.314661    0.424459    0.489226   -0.000000    0.000000   -0.008897
    6.100000    0.349855    0.446781    0.470784   -0.000000    0.000000   -0.001393
    6.200000    0.415339    0.456643    0.478762    0.000000    0.000000    0.006391
    6.300000    0.512555    0.471613    0.496931    0.000000    0.000000    0.018377
    6.400000    0.592308    0.514353    0.555312    0.000000    0.000000    0.019144
    6.500000    0.713772    0.737177    0.821440    0.000000    0.000000    0.005951
    6.600000    0.860661    0.861944    0.954021    0.000000    0.000000    0.014601
    6.700000    0.995958    0.985853    1.008644    0.000000    0.000000    0.026372
    6.800000    1.071742    0.990285    0.995993    0.000000    0.000000    0.038423
    6.900000    1.087075    0.966077    0.945180    0.000000    0.000000    0.043159
    7.000000    1.255199    1.037772    0.992073    0.000000    0.000000    0.058691
    7.100000    1.368651    1.018445    0.979660    0.000000    0.000000    0.082194
    7.200000    1.514411    1.148783    1.167043    0.000000    0.000000    0.090367
    7.300000    1.651980    1.542773    1.621065    0.000000    0.000000    0.018738
    7.400000    1.936132    2.082226    2.137647   -0.000000    0.000000   -0.022054
    7.500000    2.662344    3.108964    3.044546   -0.000000    0.000000   -0.028382
    7.600000    3.517899    4.022693    3.903774   -0.000000    0.000000   -0.013652
    7.700000    3.899171    4.565128    4.459287   -0.000000    0.000000   -0.072732
    7.800000    3.817890    4.346924    4.177721   -0.000000    0.000000   -0.061325
    7.900000    3.260716    3.908658    3.799145   -0.000000    0.000000   -0.072789
    8.000000    3.284947    4.018122    3.842249   -0.000000    0.000000   -0.077976
    8.100000    3.325940    3.757294    3.508757    0.000000    0.000000    0.041571
    8.200000    3.384407    3.534464    3.400510    0.000000    0.000000    0.043479
    8.300000    3.447515    3.461607    3.363173    0.000000    0.000000    0.002236
    8.400000    3.315812    3.419565    3.259736    0.000000    0.000000    0.012085
    8.500000    3.260938    3.510508    3.337119    0.000000    0.000000    0.018235
    8.600000    3.139863    3.540217    3.530477   -0.000000    0.000000   -0.076415
    8.700000    3.061511    3.413723    3.383021   -0.000000    0.000000   -0.069946
    8.800000    3.486888    3.529241    3.404714   -0.000000    0.000000   -0.041101
    8.900000    3.640398    3.751131    3.594430   -0.000000    0.000000   -0.081730
    9.000000    3.655087    3.674765    3.582719   -0.000000    0.000000   -0.042142
    9.100000    3.470690    3.249069    3.224443    0.000000    0.000000   -0.002961
    9.200000    3.480555    2.977504    2.930049    0.000000    0.000000    0.058035
    9.300000    3.308641    2.801798    2.795544    0.000000    0.000000    0.055492
    9.400000    3.139084    2.638634    2.745607    0.000000    0.000000   -0.001663
    9.500000    3.333532    2.369155    2.311850    0.000000    0.000000    0.018633
    9.600000    3.541987    2.496974    2.797369   -0.000000    0.000000   -0.208124
    9.700000    3.667024    3.845320    3.129127   -0.000000    0.000000   -0.360588
    9.800000    2.843458    1.947601    1.769645    0.000000    0.000000    0.095320
    9.900000    2.489425    1.478935    1.327375    0.000000    0.000000    0.137886
   10.000000    2.321443    1.252371    1.199537    0.000000    0.000000    0.157390
   10.100000    2.154294    1.203621    1.032204    0.000000    0.000000    0.143526
   10.200000    1.973618    1.069371    1.000194    0.000000    0.000000    0.193236
   10.300000    1.847716    1.101397    0.994859    0.000000    0.000000    0.230029
   10.400000    1.777509    1.109444    0.977787    0.000000    0.000000    0.203869
   10.500000    1.561927    1.063673    0.861588    0.000000    0.000000    0.127509
   10.600000    1.336877    0.869026    0.751848    0.000000    0.000000    0.043463
   10.700000    1.243997    0.740306    0.788917    0.000000    0.000000   -0.010276
   10.800000    1.203478    0.742039    0.848547    0.000000    0.000000    0.001825
   10.900000    1.084901    0.753962    0.883018    0.000000    0.000000    0.050715
   11.000000    1.024320    0.755311    0.854964    0.000000    0.000000    0.076210
   11.100000    1.087471    0.753375    0.891851    0.000000    0.000000    0.092659
   11.200000    1.111717    0.849372    1.014525    0.000000    0.000000    0.128944
   11.300000    1.037994    0.980068    1.113445    0.000000    0.000000    0.154433
   11.400000    1.043106    1.003251    0.914602    0.000000    0.000000    0.093557
   11.500000    1.102416    1.246744    1.222022    0.000000    0.000000    0.087804
   11.600000    1.019416    1.297309    1.425257   -0.000000    0.000000   -0.097063
   11.700000    1.166355    1.904520    1.757690   -0.000000    0.000000   -0.107847
   11.800000    1.277874    2.367117    2.523650   -0.000000    0.000000   -0.280692
   11.900000    1.559072    2.885959    2.857071   -0.000000    0.000000   -0.118164
   12.000000    1.345080    2.472945    2.706731   -0.000000    0.000000   -0.114270
   12.100000    1.414478    2.705224    2.809902   -0.000000    0.000000   -0.107319
   12.200000    1.754864    3.043155    3.377490   -0.000000    0.000000   -0.100976
   12.300000    1.976067    2.941994    2.842560   -0.000000    0.000000   -0.020279
   12.400000    2.100296    2.849399    2.772187    0.000000    0.000000    0.026578
   12.500000    1.944966    2.682145    2.599713    0.000000    0.000000   -0.016378
   12.600000    1.928854    2.396881    2.478779   -0.000000    0.000000   -0.058764
   12.700000    2.231451    2.575243    2.442502    0.000000    0.000000   -0.001409
   12.800000    1.979857    2.348140    2.311109    0.000000    0.000000    0.007740
   12.900000    1.918684    2.198740    2.246076    0.000000    0.000000    0.044776
   13.000000    2.094819    2.079034    2.388187    0.000000    0.000000    0.019573
   13.100000    1.966048    2.170585    2.468206    0.000000    0.000000   -0.006091
   13.200000    2.350060    2.510795    2.621357    0.000000    0.000000   -0.018720
   13.300000    2.765476    2.586420    2.748648    0.000000    0.000000    0.017140
   13.400000    2.281302    2.681838    2.882805   -0.000000    0.000000   -0.035240
   13.500000    2.195984    2.702144    2.753756   -0.000000    0.000000   -0.051829
   13.600000    2.447996    3.087876    3.117994   -0.000000    0.000000   -0.108527
   13.700000    3.050006    3.151302    3.424912   -0.000000    0.000000   -0.139996
   13.800000    2.667615    2.902457    3.151545   -0.000000    0.000000   -0.197131
   13.900000    2.507629    2.751689    3.203432   -0.000000    0.000000   -0.179932
   14.000000    2.834687    2.869563    3.184385   -0.000000    0.000000   -0.160173
   14.100000    3.352935    2.946424    3.116325   -0.000000    0.000000   -0.056622
   14.200000    4.753083    3.029258    3.212558    0.000000    0.000000    0.076509
   14.300000    5.659941    3.057804    3.250115    0.000000    0.000000    0.299174
   14.400000    4.311956    2.937616    3.147654    0.000000    0.000000    0.177029
   14.500000    3.641593    2.903118    3.046706    0.000000    0.000000    0.109120
   15.000000    2.442497    2.856386    2.212693   -0.000000    0.000000   -0.058921
   15.500000    2.071264    1.612435    2.369569   -0.000000    0.000000   -0.187813
   16.000000    1.551635    1.426622    1.403691    0.000000    0.000000   -0.001664
   16.500000    1.177540    1.131593    1.170624    0.000000    0.000000    0.020309
   17.000000    1.250066    1.107480    1.093458   -0.000000    0.000000   -0.070648
   17.500000    1.178919    1.158166    1.292241   -0.000000    0.000000   -0.081448
   18.000000    0.901410    1.055149    0.998481   -0.000000    0.000000   -0.012129
   18.500000    0.877509    0.839310    0.869160    0.000000    0.000000    0.005953
   19.000000    0.819700    0.890697    0.745049    0.000000    0.000000    0.050973
   19.500000    0.646928    0.782143    0.746520    0.000000    0.000000    0.005597
   20.000000    0.770546    0.672702    0.677118    0.000000    0.000000    0.024743
   20.500000    0.781794    0.774903    0.783193    0.000000    0.000000   -0.000975
   21.000000    0.592933    0.545321    0.488221    0.000000    0.000000    0.054445
   21.500000    0.633433    0.502551    0.466367    0.000000    0.000000    0.059570
   22.000000    0.512293    0.434636    0.394180    0.000000    0.000000    0.023849
   22.500000    0.432565    0.405481    0.338407    0.000000    0.000000    0.010523
   23.000000    0.338309    0.300521    0.295901    0.000000    0.000000    0.018651
   23.500000    0.356792    0.304141    0.305191    0.000000    0.000000    0.013301
```

Every transition under 30 eV was moved up by the 1.035 eV that brings the gap to HSE06's, with its dipole kept, and ε₁ was found again. That takes the mean static permittivity from 2.68 to 2.53, with principal values from 2.51 to 2.54.

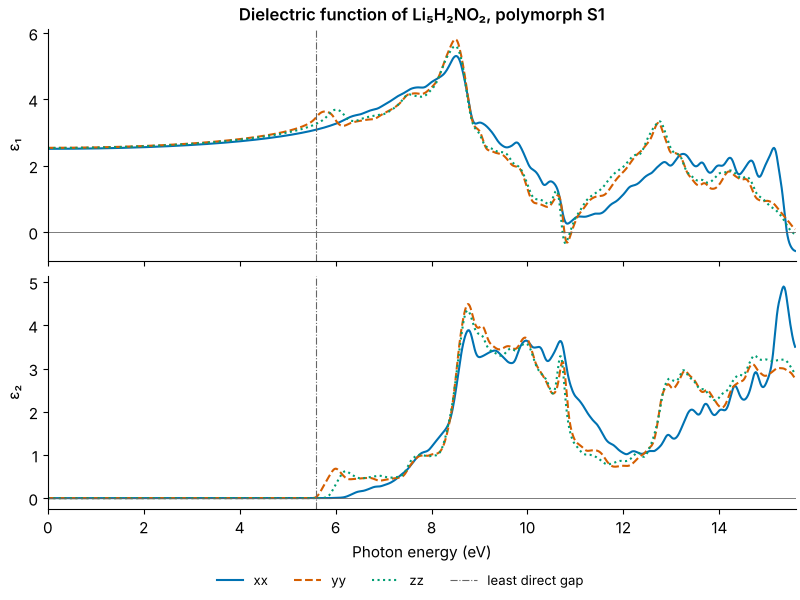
The real (top) and imaginary (bottom) diagonal parts of the dielectric tensor from independent transitions in r²SCAN+rVV10, moved up by 1.03 eV to HSE06's gap, smoothed by 0.05 eV.

The table gives the tensor that results, in the axes above, each value as a mean over 0.02 eV. The complex index is n + ik = √ε, the absorption coefficient is α = 4πk/λ, and the reflectance face on is |(√ε − 1)/(√ε + 1)|². In the table n, k and α are those of the mean of the tensor's diagonal, and R is the mean over its three principal polarisations.

| Energy (eV) | ε₁ xx | ε₁ yy | ε₁ zz | ε₁ xz | ε₂ xx | ε₂ yy | ε₂ zz | ε₂ xz | n | k | α (1/µm) | R (%) |
| --- | --- | --- | --- | --- | --- | --- | --- | --- | --- | --- | --- | --- |
| 0.0 | 2.51 | 2.54 | 2.53 | 0.00 | 0.00 | 0.00 | 0.00 | 0.00 | 1.590 | 0.000 | 0.00 | 5.2 |
| 0.5 | 2.51 | 2.54 | 2.54 | 0.00 | 0.00 | 0.00 | 0.00 | 0.00 | 1.591 | 0.000 | 0.00 | 5.2 |
| 1.0 | 2.52 | 2.55 | 2.55 | 0.00 | 0.00 | 0.00 | 0.00 | 0.00 | 1.594 | 0.000 | 0.00 | 5.2 |
| 1.5 | 2.54 | 2.57 | 2.56 | 0.00 | 0.00 | 0.00 | 0.00 | 0.00 | 1.599 | 0.000 | 0.00 | 5.3 |
| 2.0 | 2.56 | 2.59 | 2.59 | 0.00 | 0.00 | 0.00 | 0.00 | 0.00 | 1.606 | 0.000 | 0.00 | 5.4 |
| 2.5 | 2.59 | 2.63 | 2.62 | 0.00 | 0.00 | 0.00 | 0.00 | 0.00 | 1.616 | 0.000 | 0.00 | 5.5 |
| 3.0 | 2.63 | 2.67 | 2.66 | 0.00 | 0.00 | 0.00 | 0.00 | 0.00 | 1.629 | 0.000 | 0.00 | 5.7 |
| 3.5 | 2.67 | 2.73 | 2.71 | 0.00 | 0.00 | 0.00 | 0.00 | 0.00 | 1.645 | 0.000 | 0.00 | 5.9 |
| 4.0 | 2.74 | 2.80 | 2.78 | 0.00 | 0.00 | 0.00 | 0.00 | 0.00 | 1.665 | 0.000 | 0.00 | 6.2 |
| 4.5 | 2.81 | 2.90 | 2.88 | -0.01 | 0.00 | 0.00 | 0.00 | 0.00 | 1.692 | 0.000 | 0.00 | 6.6 |
| 4.6 | 2.83 | 2.93 | 2.90 | -0.01 | 0.00 | 0.00 | 0.00 | 0.00 | 1.699 | 0.000 | 0.00 | 6.7 |
| 4.7 | 2.85 | 2.95 | 2.92 | -0.01 | 0.00 | 0.00 | 0.00 | 0.00 | 1.705 | 0.000 | 0.00 | 6.8 |
| 4.8 | 2.87 | 2.98 | 2.95 | -0.01 | 0.00 | 0.00 | 0.00 | 0.00 | 1.712 | 0.000 | 0.00 | 6.9 |
| 4.9 | 2.89 | 3.01 | 2.97 | -0.01 | 0.00 | 0.00 | 0.00 | 0.00 | 1.720 | 0.000 | 0.00 | 7.0 |
| 5.0 | 2.92 | 3.05 | 3.00 | -0.01 | 0.00 | 0.00 | 0.00 | 0.00 | 1.729 | 0.000 | 0.00 | 7.1 |
| 5.1 | 2.94 | 3.08 | 3.03 | -0.01 | 0.00 | 0.00 | 0.00 | 0.00 | 1.738 | 0.000 | 0.00 | 7.3 |
| 5.2 | 2.97 | 3.13 | 3.07 | -0.01 | 0.00 | 0.00 | 0.00 | 0.00 | 1.748 | 0.000 | 0.00 | 7.4 |
| 5.3 | 2.99 | 3.18 | 3.11 | -0.01 | 0.00 | 0.00 | 0.00 | 0.00 | 1.759 | 0.000 | 0.00 | 7.6 |
| 5.4 | 3.02 | 3.24 | 3.15 | -0.01 | 0.00 | 0.00 | 0.00 | 0.00 | 1.771 | 0.000 | 0.00 | 7.7 |
| 5.5 | 3.05 | 3.32 | 3.20 | -0.01 | 0.00 | 0.00 | 0.00 | 0.00 | 1.787 | 0.000 | 0.00 | 8.0 |
| 5.6 | 3.09 | 3.46 | 3.26 | -0.02 | 0.00 | 0.00 | 0.00 | 0.00 | 1.809 | 0.000 | 0.02 | 8.3 |
| 5.7 | 3.12 | 3.62 | 3.34 | -0.02 | 0.00 | 0.18 | 0.00 | 0.00 | 1.834 | 0.017 | 0.97 | 8.7 |
| 5.8 | 3.17 | 3.64 | 3.45 | -0.03 | 0.00 | 0.38 | 0.01 | 0.00 | 1.849 | 0.035 | 2.08 | 8.9 |
| 5.9 | 3.21 | 3.58 | 3.63 | -0.04 | 0.00 | 0.57 | 0.10 | -0.01 | 1.865 | 0.060 | 3.61 | 9.2 |
| 6.0 | 3.26 | 3.36 | 3.70 | -0.05 | 0.01 | 0.73 | 0.32 | -0.04 | 1.858 | 0.095 | 5.79 | 9.2 |
| 6.1 | 3.32 | 3.20 | 3.66 | -0.03 | 0.01 | 0.60 | 0.51 | -0.06 | 1.845 | 0.101 | 6.24 | 9.0 |
| 6.2 | 3.40 | 3.20 | 3.47 | 0.00 | 0.02 | 0.47 | 0.68 | -0.08 | 1.834 | 0.106 | 6.68 | 8.9 |
| 6.3 | 3.47 | 3.29 | 3.36 | 0.02 | 0.07 | 0.43 | 0.57 | -0.06 | 1.838 | 0.097 | 6.22 | 8.9 |
| 6.4 | 3.52 | 3.32 | 3.34 | 0.03 | 0.12 | 0.44 | 0.50 | -0.04 | 1.845 | 0.097 | 6.27 | 9.0 |
| 6.5 | 3.53 | 3.35 | 3.39 | 0.03 | 0.16 | 0.46 | 0.45 | -0.03 | 1.853 | 0.096 | 6.34 | 9.1 |
| 6.6 | 3.60 | 3.38 | 3.44 | 0.03 | 0.17 | 0.46 | 0.46 | -0.03 | 1.866 | 0.098 | 6.58 | 9.3 |
| 6.7 | 3.66 | 3.40 | 3.48 | 0.03 | 0.22 | 0.47 | 0.48 | -0.02 | 1.877 | 0.104 | 7.06 | 9.4 |
| 6.8 | 3.70 | 3.40 | 3.51 | 0.03 | 0.26 | 0.45 | 0.50 | -0.02 | 1.883 | 0.107 | 7.40 | 9.5 |
| 6.9 | 3.73 | 3.49 | 3.54 | 0.03 | 0.26 | 0.39 | 0.53 | -0.02 | 1.896 | 0.104 | 7.28 | 9.7 |
| 7.0 | 3.83 | 3.57 | 3.55 | 0.04 | 0.30 | 0.42 | 0.50 | -0.01 | 1.914 | 0.107 | 7.56 | 10.0 |
| 7.1 | 3.90 | 3.65 | 3.62 | 0.04 | 0.33 | 0.44 | 0.48 | 0.00 | 1.933 | 0.107 | 7.73 | 10.2 |
| 7.2 | 4.00 | 3.73 | 3.72 | 0.04 | 0.39 | 0.45 | 0.48 | 0.00 | 1.956 | 0.112 | 8.20 | 10.6 |
| 7.3 | 4.10 | 3.83 | 3.83 | 0.04 | 0.47 | 0.47 | 0.49 | 0.01 | 1.983 | 0.120 | 8.90 | 11.0 |
| 7.4 | 4.16 | 3.98 | 3.99 | 0.02 | 0.57 | 0.49 | 0.52 | 0.02 | 2.015 | 0.131 | 9.84 | 11.5 |
| 7.5 | 4.27 | 4.16 | 4.18 | 0.02 | 0.67 | 0.67 | 0.73 | 0.01 | 2.057 | 0.167 | 12.73 | 12.2 |
| 7.6 | 4.34 | 4.17 | 4.13 | 0.03 | 0.81 | 0.82 | 0.92 | 0.01 | 2.063 | 0.206 | 15.87 | 12.4 |
| 7.7 | 4.36 | 4.18 | 4.10 | 0.03 | 0.95 | 0.95 | 0.99 | 0.02 | 2.066 | 0.233 | 18.21 | 12.6 |
| 7.8 | 4.35 | 4.16 | 4.07 | 0.03 | 1.06 | 0.99 | 1.01 | 0.04 | 2.062 | 0.248 | 19.62 | 12.6 |
| 7.9 | 4.39 | 4.22 | 4.13 | 0.02 | 1.07 | 0.97 | 0.96 | 0.04 | 2.075 | 0.242 | 19.35 | 12.8 |
| 8.0 | 4.53 | 4.37 | 4.29 | 0.02 | 1.19 | 1.03 | 0.99 | 0.04 | 2.112 | 0.253 | 20.52 | 13.3 |
| 8.1 | 4.60 | 4.51 | 4.48 | 0.01 | 1.32 | 1.02 | 0.98 | 0.07 | 2.144 | 0.258 | 21.20 | 13.8 |
| 8.2 | 4.69 | 4.85 | 4.85 | -0.04 | 1.48 | 1.09 | 1.09 | 0.10 | 2.207 | 0.276 | 22.93 | 14.8 |
| 8.3 | 4.83 | 5.27 | 5.23 | -0.10 | 1.59 | 1.37 | 1.44 | 0.05 | 2.283 | 0.321 | 27.01 | 16.1 |
| 8.4 | 5.09 | 5.60 | 5.47 | -0.07 | 1.83 | 1.86 | 1.95 | -0.02 | 2.355 | 0.399 | 33.97 | 17.5 |
| 8.5 | 5.34 | 5.90 | 5.69 | -0.06 | 2.42 | 2.69 | 2.68 | -0.02 | 2.434 | 0.533 | 45.91 | 19.4 |
| 8.6 | 5.18 | 5.45 | 5.37 | -0.05 | 3.24 | 3.81 | 3.60 | -0.02 | 2.424 | 0.732 | 63.82 | 20.9 |
| 8.7 | 4.54 | 4.70 | 4.58 | -0.06 | 3.77 | 4.41 | 4.36 | -0.07 | 2.327 | 0.898 | 79.22 | 21.6 |
| 8.8 | 3.69 | 3.61 | 3.55 | -0.02 | 3.99 | 4.52 | 4.31 | -0.05 | 2.147 | 0.995 | 88.76 | 21.2 |
| 8.9 | 3.20 | 3.13 | 3.10 | 0.00 | 3.35 | 3.98 | 3.86 | -0.08 | 2.002 | 0.932 | 84.05 | 19.0 |
| 9.0 | 3.33 | 3.11 | 3.01 | 0.04 | 3.24 | 3.92 | 3.79 | -0.08 | 1.997 | 0.914 | 83.36 | 18.7 |
| 9.1 | 3.26 | 2.56 | 2.56 | 0.11 | 3.29 | 4.01 | 3.66 | -0.01 | 1.922 | 0.950 | 87.64 | 18.7 |
| 9.2 | 3.11 | 2.46 | 2.55 | 0.02 | 3.37 | 3.58 | 3.43 | 0.06 | 1.884 | 0.919 | 85.67 | 17.8 |
| 9.3 | 2.95 | 2.40 | 2.49 | -0.02 | 3.43 | 3.52 | 3.38 | 0.00 | 1.862 | 0.925 | 87.15 | 17.7 |
| 9.4 | 2.69 | 2.37 | 2.40 | -0.01 | 3.37 | 3.44 | 3.31 | 0.01 | 1.828 | 0.923 | 87.91 | 17.4 |
| 9.5 | 2.58 | 2.33 | 2.42 | -0.03 | 3.25 | 3.48 | 3.31 | 0.02 | 1.815 | 0.923 | 88.85 | 17.3 |
| 9.6 | 2.55 | 2.16 | 2.34 | -0.07 | 3.10 | 3.53 | 3.45 | -0.03 | 1.796 | 0.936 | 91.04 | 17.4 |
| 9.7 | 2.61 | 1.97 | 2.06 | -0.01 | 3.11 | 3.45 | 3.44 | -0.06 | 1.764 | 0.946 | 92.99 | 17.4 |
| 9.8 | 2.78 | 2.00 | 2.02 | 0.00 | 3.47 | 3.48 | 3.44 | -0.03 | 1.789 | 0.968 | 96.10 | 18.0 |
| 9.9 | 2.46 | 1.77 | 1.82 | 0.01 | 3.63 | 3.72 | 3.59 | -0.08 | 1.758 | 1.037 | 104.07 | 19.1 |
| 10.0 | 2.10 | 1.31 | 1.47 | 0.08 | 3.68 | 3.72 | 3.59 | -0.05 | 1.679 | 1.091 | 110.56 | 19.9 |
| 10.1 | 1.89 | 0.89 | 1.03 | 0.10 | 3.44 | 3.35 | 3.30 | -0.02 | 1.560 | 1.078 | 110.36 | 19.4 |
| 10.2 | 1.77 | 0.88 | 0.98 | 0.08 | 3.49 | 3.02 | 2.98 | 0.05 | 1.517 | 1.043 | 107.86 | 18.5 |
| 10.3 | 1.46 | 0.81 | 0.96 | 0.00 | 3.55 | 2.88 | 2.87 | 0.09 | 1.476 | 1.050 | 109.66 | 18.5 |
| 10.4 | 1.44 | 0.74 | 0.87 | -0.04 | 3.10 | 2.69 | 2.76 | 0.00 | 1.422 | 1.002 | 105.67 | 17.4 |
| 10.5 | 1.54 | 0.81 | 0.83 | -0.07 | 3.25 | 2.34 | 2.30 | 0.06 | 1.395 | 0.943 | 100.32 | 15.9 |
| 10.6 | 1.41 | 1.05 | 1.32 | -0.20 | 3.43 | 2.42 | 2.47 | -0.08 | 1.467 | 0.945 | 101.54 | 15.9 |
| 10.7 | 0.88 | 1.24 | 0.32 | 0.16 | 3.76 | 3.07 | 3.92 | -0.60 | 1.497 | 1.196 | 129.67 | 21.7 |
| 10.8 | 0.22 | -0.75 | -0.42 | 0.41 | 3.06 | 2.51 | 1.97 | 0.06 | 1.054 | 1.194 | 130.71 | 26.4 |
| 10.9 | 0.32 | -0.05 | 0.06 | 0.24 | 2.59 | 1.59 | 1.43 | 0.11 | 0.995 | 0.940 | 103.89 | 18.8 |
| 11.0 | 0.47 | 0.35 | 0.46 | 0.16 | 2.32 | 1.28 | 1.22 | 0.15 | 1.021 | 0.786 | 87.63 | 13.2 |
| 11.1 | 0.45 | 0.59 | 0.63 | 0.11 | 2.25 | 1.24 | 1.08 | 0.16 | 1.043 | 0.728 | 81.93 | 11.1 |
| 11.2 | 0.44 | 0.76 | 0.90 | 0.11 | 2.09 | 1.09 | 0.99 | 0.16 | 1.062 | 0.654 | 74.25 | 9.1 |
| 11.3 | 0.52 | 0.99 | 1.06 | 0.04 | 1.92 | 1.12 | 1.02 | 0.25 | 1.108 | 0.610 | 69.86 | 8.1 |
| 11.4 | 0.59 | 1.07 | 1.17 | -0.05 | 1.74 | 1.12 | 0.97 | 0.19 | 1.124 | 0.568 | 65.57 | 7.4 |
| 11.5 | 0.54 | 1.09 | 1.24 | -0.11 | 1.62 | 1.08 | 0.90 | 0.15 | 1.116 | 0.538 | 62.67 | 7.0 |
| 11.6 | 0.61 | 1.10 | 1.37 | -0.14 | 1.41 | 0.97 | 0.82 | 0.08 | 1.119 | 0.476 | 55.99 | 5.9 |
| 11.7 | 0.78 | 1.27 | 1.61 | -0.09 | 1.28 | 0.80 | 0.80 | -0.01 | 1.177 | 0.407 | 48.24 | 4.8 |
| 11.8 | 0.88 | 1.49 | 1.76 | -0.03 | 1.24 | 0.70 | 0.80 | 0.01 | 1.231 | 0.371 | 44.41 | 4.5 |
| 11.9 | 0.99 | 1.69 | 1.88 | 0.00 | 1.11 | 0.73 | 0.85 | 0.05 | 1.280 | 0.349 | 42.15 | 4.4 |
| 12.0 | 1.13 | 1.82 | 1.96 | 0.00 | 1.05 | 0.75 | 0.85 | 0.06 | 1.323 | 0.334 | 40.67 | 4.4 |
| 12.1 | 1.37 | 1.99 | 2.14 | -0.01 | 0.99 | 0.73 | 0.85 | 0.08 | 1.388 | 0.310 | 37.98 | 4.5 |
| 12.2 | 1.41 | 2.21 | 2.30 | -0.03 | 1.10 | 0.80 | 0.96 | 0.12 | 1.444 | 0.330 | 40.77 | 5.3 |
| 12.3 | 1.45 | 2.37 | 2.34 | -0.08 | 1.06 | 0.92 | 1.11 | 0.15 | 1.475 | 0.349 | 43.48 | 5.8 |
| 12.4 | 1.61 | 2.46 | 2.43 | -0.14 | 1.01 | 0.99 | 0.92 | 0.09 | 1.506 | 0.323 | 40.55 | 5.8 |
| 12.5 | 1.72 | 2.72 | 2.88 | -0.18 | 1.06 | 1.13 | 1.02 | 0.11 | 1.598 | 0.335 | 42.43 | 7.1 |
| 12.6 | 1.74 | 2.91 | 3.08 | -0.33 | 1.09 | 1.17 | 1.26 | 0.05 | 1.644 | 0.358 | 45.66 | 7.8 |
| 12.7 | 1.95 | 3.35 | 3.23 | -0.21 | 1.15 | 1.58 | 1.69 | -0.13 | 1.740 | 0.424 | 54.60 | 9.4 |
| 12.8 | 2.09 | 3.13 | 3.39 | -0.17 | 1.25 | 2.58 | 2.50 | -0.33 | 1.793 | 0.588 | 76.33 | 11.7 |
| 12.9 | 2.15 | 2.81 | 2.94 | 0.02 | 1.52 | 2.69 | 2.72 | -0.13 | 1.751 | 0.659 | 86.22 | 12.3 |
| 13.0 | 1.96 | 2.33 | 2.44 | 0.00 | 1.36 | 2.47 | 2.73 | -0.11 | 1.639 | 0.667 | 87.88 | 11.4 |
| 13.1 | 2.18 | 2.40 | 2.37 | 0.04 | 1.38 | 2.61 | 2.72 | -0.12 | 1.664 | 0.672 | 89.25 | 11.8 |
| 13.2 | 2.37 | 2.35 | 2.48 | 0.00 | 1.59 | 2.79 | 2.92 | -0.06 | 1.706 | 0.713 | 95.44 | 12.9 |
| 13.3 | 2.38 | 1.87 | 1.88 | 0.07 | 1.89 | 2.99 | 3.00 | -0.03 | 1.638 | 0.801 | 108.04 | 14.0 |
| 13.4 | 2.15 | 1.69 | 1.74 | 0.04 | 2.07 | 2.80 | 2.74 | 0.02 | 1.582 | 0.802 | 108.88 | 13.5 |
| 13.5 | 1.94 | 1.48 | 1.54 | -0.02 | 1.98 | 2.69 | 2.66 | 0.01 | 1.517 | 0.804 | 110.07 | 13.2 |
| 13.6 | 2.09 | 1.38 | 1.57 | 0.01 | 1.86 | 2.46 | 2.49 | -0.06 | 1.501 | 0.756 | 104.15 | 12.3 |
| 13.7 | 1.97 | 1.53 | 1.52 | 0.01 | 2.22 | 2.47 | 2.56 | -0.01 | 1.519 | 0.796 | 110.54 | 13.0 |
| 13.8 | 1.73 | 1.26 | 1.50 | 0.02 | 2.01 | 2.40 | 2.35 | 0.00 | 1.449 | 0.778 | 108.79 | 12.3 |
| 13.9 | 1.92 | 1.28 | 1.61 | 0.01 | 1.84 | 2.27 | 2.23 | 0.05 | 1.459 | 0.724 | 102.04 | 11.4 |
| 14.0 | 2.04 | 1.42 | 1.79 | -0.04 | 2.07 | 2.11 | 2.32 | 0.03 | 1.505 | 0.719 | 102.07 | 11.5 |
| 14.1 | 1.98 | 1.69 | 1.78 | -0.05 | 1.99 | 2.07 | 2.46 | 0.00 | 1.525 | 0.713 | 101.84 | 11.4 |
| 14.2 | 2.31 | 1.90 | 1.89 | -0.05 | 2.15 | 2.36 | 2.49 | -0.01 | 1.601 | 0.728 | 104.83 | 12.3 |
| 14.3 | 2.13 | 1.69 | 1.77 | -0.04 | 2.68 | 2.62 | 2.76 | 0.01 | 1.601 | 0.839 | 121.55 | 14.3 |
| 14.4 | 1.64 | 1.62 | 1.68 | -0.07 | 2.41 | 2.70 | 2.88 | -0.03 | 1.545 | 0.862 | 125.82 | 14.4 |
| 14.5 | 1.82 | 1.56 | 1.57 | -0.10 | 2.26 | 2.67 | 2.75 | -0.02 | 1.532 | 0.835 | 122.68 | 13.8 |
| 14.6 | 2.08 | 1.60 | 1.67 | -0.08 | 2.37 | 2.99 | 3.09 | -0.10 | 1.599 | 0.881 | 130.32 | 15.1 |
| 14.7 | 2.31 | 1.26 | 1.46 | -0.08 | 2.79 | 3.14 | 3.32 | -0.08 | 1.611 | 0.957 | 142.59 | 17.0 |
| 14.8 | 1.61 | 0.98 | 1.06 | -0.02 | 2.92 | 2.92 | 3.19 | -0.20 | 1.494 | 1.007 | 151.10 | 17.5 |
| 14.9 | 1.80 | 0.89 | 1.01 | 0.06 | 2.51 | 2.85 | 3.21 | -0.16 | 1.474 | 0.969 | 146.41 | 16.8 |
| 15.0 | 2.14 | 0.94 | 0.84 | 0.14 | 2.72 | 2.83 | 3.20 | -0.17 | 1.500 | 0.972 | 147.83 | 17.2 |
| 15.1 | 2.48 | 0.89 | 0.71 | 0.23 | 2.99 | 2.91 | 3.17 | -0.09 | 1.529 | 0.989 | 151.31 | 18.0 |
| 15.2 | 2.48 | 0.75 | 0.65 | 0.26 | 4.54 | 3.03 | 3.21 | 0.04 | 1.598 | 1.124 | 173.17 | 20.9 |
| 15.3 | 1.68 | 0.60 | 0.49 | 0.25 | 4.56 | 2.99 | 3.19 | 0.14 | 1.520 | 1.178 | 182.67 | 21.8 |
| 15.4 | -0.13 | 0.38 | 0.23 | 0.01 | 4.66 | 2.94 | 3.21 | 0.20 | 1.372 | 1.313 | 204.95 | 25.0 |
| 15.5 | -0.47 | 0.23 | 0.06 | -0.05 | 3.89 | 2.94 | 3.03 | 0.16 | 1.270 | 1.294 | 203.25 | 25.4 |
| 16.0 | 0.04 | 0.39 | -0.33 | 0.01 | 2.39 | 2.55 | 2.26 | -0.06 | 1.102 | 1.089 | 176.56 | 21.7 |
| 16.5 | -0.50 | -0.30 | -0.22 | -0.07 | 2.11 | 1.63 | 2.26 | -0.13 | 0.919 | 1.088 | 181.98 | 24.7 |
| 17.0 | -0.46 | -0.07 | -0.28 | -0.03 | 1.63 | 1.40 | 1.41 | 0.03 | 0.786 | 0.943 | 162.40 | 22.9 |
| 17.5 | -0.10 | 0.01 | 0.03 | -0.03 | 1.17 | 1.09 | 1.14 | 0.03 | 0.746 | 0.759 | 134.56 | 17.7 |
| 18.0 | -0.08 | 0.01 | -0.05 | -0.07 | 1.19 | 1.15 | 1.11 | -0.06 | 0.746 | 0.773 | 140.97 | 18.2 |
| 18.5 | 0.00 | 0.11 | -0.03 | 0.06 | 1.19 | 1.20 | 1.31 | -0.06 | 0.795 | 0.777 | 145.68 | 16.9 |
| 19.0 | -0.16 | -0.12 | -0.14 | 0.02 | 0.95 | 1.09 | 1.03 | -0.01 | 0.667 | 0.766 | 147.44 | 20.8 |
| 19.5 | 0.02 | 0.16 | 0.08 | 0.04 | 0.95 | 0.82 | 0.89 | 0.01 | 0.698 | 0.633 | 125.17 | 15.0 |
| 20.0 | 0.00 | 0.11 | 0.07 | 0.02 | 0.81 | 0.87 | 0.73 | 0.04 | 0.658 | 0.611 | 123.78 | 15.8 |
| 20.5 | 0.18 | 0.14 | 0.08 | 0.03 | 0.65 | 0.78 | 0.75 | 0.00 | 0.660 | 0.551 | 114.52 | 13.7 |
| 21.0 | 0.27 | 0.19 | 0.22 | 0.03 | 0.77 | 0.68 | 0.67 | 0.02 | 0.696 | 0.507 | 108.00 | 11.3 |
| 21.5 | 0.26 | 0.21 | 0.17 | 0.04 | 0.78 | 0.74 | 0.76 | 0.00 | 0.708 | 0.536 | 116.86 | 11.7 |
| 22.0 | 0.19 | 0.11 | 0.12 | 0.03 | 0.60 | 0.58 | 0.52 | 0.05 | 0.600 | 0.471 | 104.91 | 13.9 |
| 22.5 | 0.19 | 0.22 | 0.22 | -0.01 | 0.66 | 0.51 | 0.46 | 0.06 | 0.628 | 0.433 | 98.67 | 11.5 |
| 23.0 | 0.16 | 0.21 | 0.17 | 0.01 | 0.53 | 0.44 | 0.42 | 0.01 | 0.581 | 0.400 | 93.27 | 12.6 |
| 23.5 | 0.18 | 0.28 | 0.28 | -0.01 | 0.43 | 0.41 | 0.34 | 0.01 | 0.596 | 0.332 | 79.08 | 10.3 |
| 24.0 | 0.27 | 0.37 | 0.38 | -0.02 | 0.33 | 0.29 | 0.29 | 0.02 | 0.631 | 0.243 | 59.01 | 7.3 |
| 24.5 | 0.41 | 0.46 | 0.47 | -0.02 | 0.33 | 0.30 | 0.30 | 0.01 | 0.703 | 0.221 | 54.89 | 4.7 |
| 25.0 | 0.44 | 0.51 | 0.52 | -0.03 | 0.32 | 0.34 | 0.38 | -0.02 | 0.741 | 0.236 | 59.82 | 4.0 |

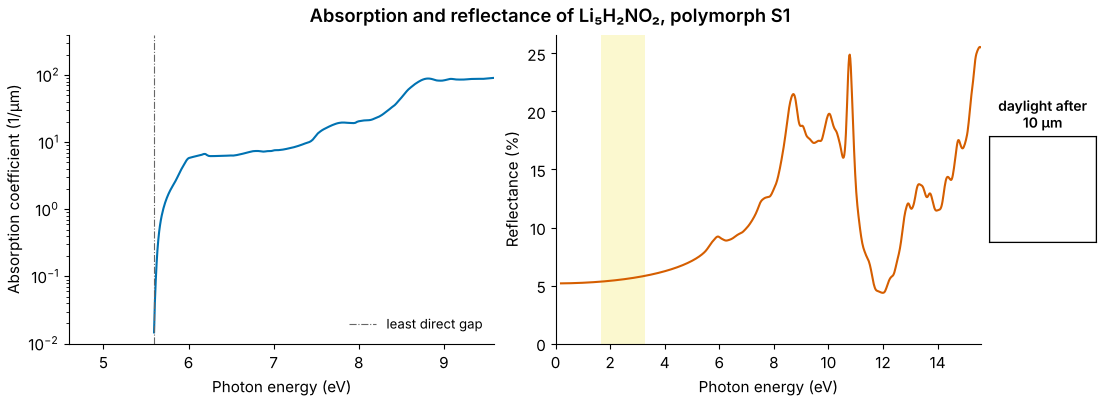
The absorption coefficient of the mean permittivity (left), and the reflectance face on as a mean over polarisations, smoothed by 0.05 eV (middle), moved up by 1.03 eV to HSE06's gap. Yellow marks the visible range. The square is the colour of daylight after 10 µm of the crystal, with no loss to reflection.

Daylight that has passed 10 µm of the crystal has the CIELAB coordinates L* 100, a* 0, b* 0, which is colourless. With no shift it has L* 100, a* 0, b* 0, which is colourless. Daylight and the eye are the CIE's standards, D65 and the observer of 1931.

These are the most prominent peaks of the mean ε₂ between bands below 16 eV, after smoothing by 0.1 eV. The shares are those of the transitions within 0.25 eV of each, by the shells on which they start and end.

| Energy (eV) | ε₂ | Largest shares |
| --- | --- | --- |
| 8.78 | 4.05 | O p → Li p 20%, O p → O p 18% and O p → O s 14% |
| 13.34 | 2.53 | O p → Li p 20%, N p → Li p 9% and O p → O s 8% |
| 15.32 | 3.58 | O p → Li p 32% and O p → O p 12% |

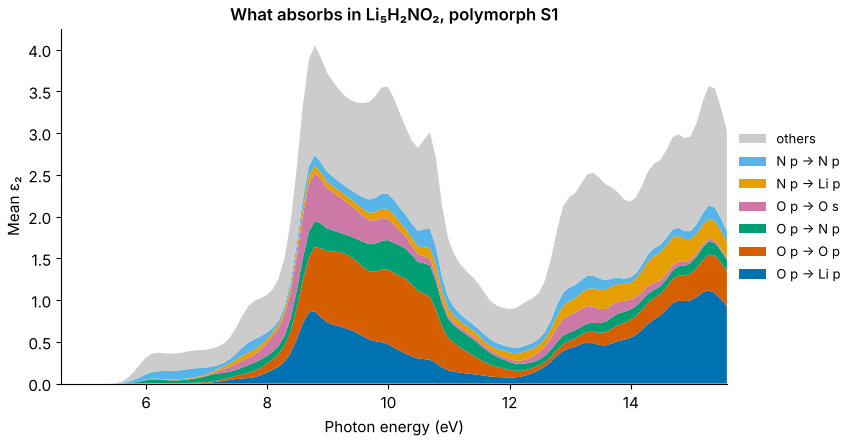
The mean ε₂, moved up by 1.03 eV to HSE06's gap, smoothed by 0.1 eV and split by the shells on which its transitions start and end. The shares are those at the coarser mesh's points, by the states' weights in the atoms' spheres.

#### Energy loss and films

A fast electron loses energy in proportion to −Im(1/ε), which peaks at a plasmon, where ε₁ passes through zero. A peak at which ε₁ stays far from zero comes from transitions between bands, and the main plasmon can lie above the range shown. Local fields, which are left out, move such peaks, and transitions above 30 eV count here only by their static part. The curve is highest near the end of its range, and isn't reliable there, since local fields can damp such a rise strongly and the calculated bands are running out.

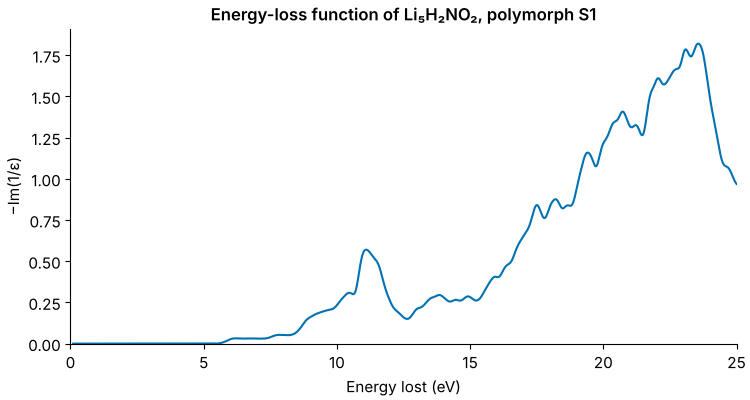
The loss function of the mean permittivity, as fast electrons would see it at small angles, moved up by 1.03 eV to HSE06's gap, smoothed by 0.1 eV.

| Peak (eV) | −Im(1/ε) | ε₁ there | ε₂ there |
| --- | --- | --- | --- |
| 11.10 | 0.57 | 0.56 | 1.52 |
| 23.56 | 1.82 | 0.25 | 0.39 |

A free-standing film of thickness d passes the share |(1 − r²) e^(iδ) / (1 − r² e^(2iδ))|² of the light, with r = (√ε − 1)/(√ε + 1) and δ = 2π √ε d/λ. The table gives it in %, for the mean permittivity.

| Wavelength (nm) | 50 nm | 200 nm | 1000 nm |
| --- | --- | --- | --- |
| 193 | 69.5 | 24.4 | 0.2 |
| 248 | 82.0 | 88.8 | 98.8 |
| 355 | 79.1 | 94.9 | 87.2 |
| 405 | 81.0 | 81.4 | 99.3 |
| 486 | 84.3 | 84.4 | 83.7 |
| 589 | 87.8 | 98.1 | 80.7 |
| 656 | 89.6 | 99.9 | 97.4 |
| 1064 | 95.4 | 82.5 | 100.0 |
| 1550 | 97.7 | 82.3 | 99.3 |
| 2500 | 99.1 | 89.4 | 88.3 |

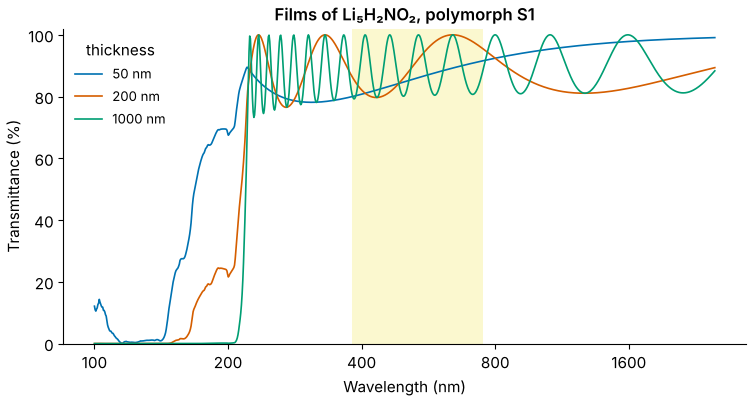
The transmittance of free-standing films of fine grains, with their interference fringes, moved up by 1.03 eV to HSE06's gap. Yellow marks the visible range.

#### Refractive index

Under the gap the principal indices are the roots of the tensor's eigenvalues, and the birefringence is the greatest less the least. The lattice's part, which lowers the index in the infrared, is left out.

| Wavelength (nm) | Least | Middle | Greatest | Mean | Birefringence |
| --- | --- | --- | --- | --- | --- |
| 248 | 1.707 | 1.733 | 1.745 | 1.728 | 0.038 |
| 355 | 1.635 | 1.647 | 1.651 | 1.644 | 0.016 |
| 405 | 1.622 | 1.633 | 1.636 | 1.630 | 0.014 |
| 486 | 1.610 | 1.619 | 1.622 | 1.617 | 0.013 |
| 589 | 1.601 | 1.610 | 1.613 | 1.608 | 0.011 |
| 656 | 1.598 | 1.606 | 1.609 | 1.604 | 0.011 |
| 1064 | 1.589 | 1.597 | 1.599 | 1.595 | 0.010 |
| 1550 | 1.586 | 1.594 | 1.596 | 1.592 | 0.010 |
| 2500 | 1.585 | 1.592 | 1.595 | 1.591 | 0.010 |
| 5000 | 1.584 | 1.592 | 1.594 | 1.590 | 0.010 |

The Abbe number is (n₅₈₉ − 1)/(n₄₈₆ − n₆₅₆) = 0.6079/0.01277 = 48. Infrared phonons and excitons, which are missing, would both lower it.

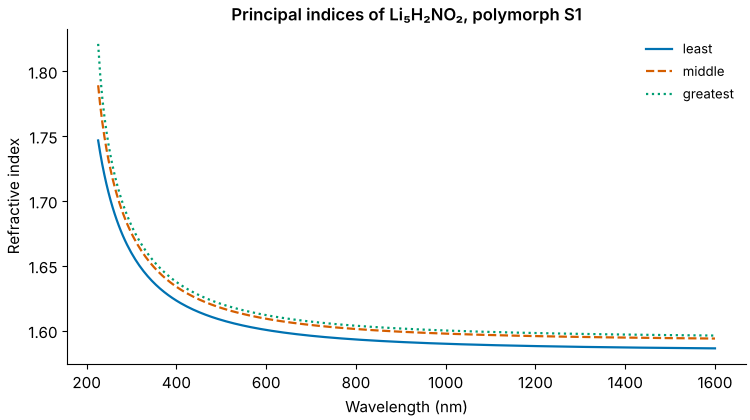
The three principal refractive indices where the crystal doesn't absorb by direct transitions, moved up by 1.03 eV to HSE06's gap. The lattice's part is left out.

Up to 4.20 eV the mean permittivity fits Sellmeier's form n² = 1.5537 + 0.9738 λ²/(λ² − 0.01939), with λ in µm, and misses by 1.2e-04 as a root mean square. From it come the group index, n − λ dn/dλ, and the dispersion of the group velocity, λ³/(2πc²) d²n/dλ². The lattice's part, which turns the dispersion negative in the infrared, is left out.

| Wavelength (nm) | Index | Group index | Dispersion (fs²/mm) |
| --- | --- | --- | --- |
| 355 | 1.645 | 1.772 | 292 |
| 405 | 1.630 | 1.721 | 227 |
| 486 | 1.617 | 1.676 | 168 |
| 589 | 1.608 | 1.646 | 127 |
| 656 | 1.604 | 1.634 | 110 |
| 1064 | 1.595 | 1.606 | 62 |
| 1550 | 1.592 | 1.597 | 42 |
| 2500 | 1.591 | 1.593 | 25 |

#### Excitons

The band structure's run gave the edges' curvatures along x, y and z, as inverse masses in units of the free electron's: 0.126, 0.703, 0.462 for holes and 0.388, 1.575, 1.522 for electrons. Their means are 0.430 and 1.162, so the reduced mass is μ = 1/(0.430 + 1.162) = 0.628. With the electronic permittivity ε = 2.53, the hydrogen model binds an exciton by 13.606 eV × μ/ε² = 1338 meV, at a radius of 0.529 Å × ε/μ = 2.1 Å. That radius is under 8 Å, the least at which the model is trusted here, so the number only says that the exciton is tightly bound.

#### Error bars

Each value was found again from the coarser mesh's spectrum, and with the gap raised by its own error bar. Its error bar is the root of the sum of the two changes' squares. That covers the sampling of the Brillouin zone alone. The last column has each value with r²SCAN+rVV10's own gap, and so shows how much it hangs on the functional. Neither covers excitons, local fields or the lattice's motion.

|  | Finer mesh | Coarser mesh | Gap raised by its error bar | ± | With no shift |
| --- | --- | --- | --- | --- | --- |
| Mean electronic permittivity after the shift | 2.527 | 2.524 | 2.525 | 0.004 | 2.677 |
| Least principal permittivity | 2.509 | 2.510 | 2.507 | 0.002 | 2.654 |
| Greatest principal permittivity | 2.540 | 2.534 | 2.538 | 0.007 | 2.693 |
| Mean index at 589 nm | 1.6079 | 1.6064 | 1.6072 | 0.0016 | 1.6615 |
| Birefringence at 589 nm without local fields | 0.0115 | 0.0090 | 0.0114 | 0.0025 | 0.0154 |
| Abbe number | 47.6 | 48.2 | 47.8 | 0.6 | 36.1 |
| Energy at which absorption first reaches 1 per µm (eV) | 5.702 | 5.775 | 5.718 | 0.074 | 4.688 |
| Absorption 0.5 eV above the least direct gap (1/µm) | 6.22 | 3.96 | 6.24 | 2.26 | 5.12 |
| Absorption 1 eV above the least direct gap (1/µm) | 6.56 | 7.69 | 6.57 | 1.13 | 5.48 |
| Reflectance at 589 nm (%) | 5.43 | 5.41 | 5.42 | 0.02 | 6.18 |

The error bar of HSE06's gaps is the 0.0156 eV between its two meshes, and covers the mesh alone.

#### Limits

The shift rests on HSE06. Another hybrid can give another gap, which the error bars don't cover.

The exciton's radius is too small for the hydrogen model, so its binding is only a rough size.

Local fields differ between the axes, so they can change the birefringence by far more than its error bar here. A self-consistent response to a field includes them, and this spectrum doesn't.



Further known sources of error: the limited number of empty bands.

## Carrier masses of Li5H2NO2 (S1)

The bands are VASP's, in r²SCAN, with a Hubbard U where the polymorph has one.

The values are those of state S1, which stands for the polymorph.

### The bands

The cell, in Å, is the one relaxed in r²SCAN+rVV10, with 40 atoms. Tensors below are in its Cartesian frame, directions in square brackets are the nearest short multiples of its vectors, within 8°, and k-points are fractions of its reciprocal vectors.

```
    0.5983     0.0000    -4.5973
    0.0000    -4.6469     0.0000
  -14.6453     2.3234     0.0065
```

The density was found in r²SCAN without spin–orbit coupling, in VASP, with plane waves to 500 eV on a 6×6×6 mesh. rVV10, which serves the forces, is left out.

VASP printed these iterations, with the energy, its change and the residuals:

```
       N       E                     dE             d eps       ncg     rms          rms(c)
DAV:   1    -0.251232470555E+03   -0.25123E+03   -0.41320E+00 18808   0.134E+01    0.421E+00
DAV:   2    -0.251226313983E+03    0.61566E-02   -0.38209E-01 18600   0.322E+00    0.272E+00
DAV:   3    -0.251180148300E+03    0.46166E-01   -0.84461E-02 21352   0.254E+00    0.474E-01
DAV:   4    -0.251177569029E+03    0.25793E-02   -0.31186E-02 18160   0.767E-01    0.262E-01
DAV:   5    -0.251173795129E+03    0.37739E-02   -0.68605E-03 19624   0.405E-01    0.140E-01
DAV:   6    -0.251173648362E+03    0.14677E-03   -0.68282E-04 20896   0.170E-01    0.881E-02
DAV:   7    -0.251172933226E+03    0.71514E-03   -0.98361E-04 22672   0.393E-01    0.573E-02
DAV:   8    -0.251172947094E+03   -0.13867E-04   -0.79450E-04 19208   0.137E-01    0.262E-02
DAV:   9    -0.251172970430E+03   -0.23337E-04   -0.98369E-05 15088   0.605E-02    0.157E-02
DAV:  10    -0.251172983704E+03   -0.13274E-04   -0.22875E-05 10616   0.510E-02    0.617E-03
DAV:  11    -0.251172984133E+03   -0.42828E-06   -0.73977E-06 10160   0.117E-02
   1 F= -.25117298E+03 E0= -.25117298E+03  d E =-.344928E-22
```

Transport needs the bands' slopes within a few kT of each edge, which a uniform mesh smooths over where a valley is narrow. So the levels were found on a 10×10×10 mesh. No band bends sharply enough near an edge to need a finer spacing there. The mesh has 282 distinct k-points. 16 valence and 5 conduction bands come within 1.2 eV of the edges, and BoltzTraP2 fitted each by a Fourier series that reaches 268 Å in real space. The density, the levels and the fit took 921 s on 16 CPUs (AMD EPYC).

These are the levels in eV that VASP returned at the 160 k-points that come nearest to either edge, with the nearest first. V1 is the highest valence level and C1 the lowest conduction level.

| k | V3 | V2 | V1 | C1 | C2 | C3 |
| --- | --- | --- | --- | --- | --- | --- |
| (0, 0, 0) | 0.4649 | 0.5065 | 0.6996 | 5.3304 | 6.1228 | 6.4220 |
| (0, 0, 0.1) | 0.4701 | 0.5083 | 0.6987 | 5.3331 | 6.1253 | 6.4054 |
| (0, 0, 0.2) | 0.4760 | 0.5131 | 0.6963 | 5.3401 | 6.1320 | 6.3650 |
| (0, 0, 0.3) | 0.4805 | 0.5191 | 0.6932 | 5.3489 | 6.1408 | 6.3237 |
| (0, 0, 0.4) | 0.4832 | 0.5240 | 0.6906 | 5.3562 | 6.1483 | 6.2949 |
| (0, 0, 0.5) | 0.4842 | 0.5259 | 0.6895 | 5.3589 | 6.1514 | 6.2847 |
| (0.1, 0, −0.1) | 0.4627 | 0.4748 | 0.6682 | 5.4358 | 6.2750 | 6.4986 |
| (0.1, 0, 0) | 0.4649 | 0.4754 | 0.6679 | 5.4355 | 6.2746 | 6.4935 |
| (0.1, 0, −0.2) | 0.4595 | 0.4775 | 0.6669 | 5.4405 | 6.2798 | 6.4757 |
| (0.1, 0, 0.1) | 0.4658 | 0.4789 | 0.6660 | 5.4399 | 6.2789 | 6.4650 |
| (0, 0.1, 0.4) | 0.4520 | 0.4847 | 0.6657 | 5.4616 | 6.3004 | 6.3631 |
| (0.1, 0, −0.3) | 0.4561 | 0.4825 | 0.6644 | 5.4482 | 6.2878 | 6.4390 |
| (0, 0.1, 0.3) | 0.4505 | 0.4865 | 0.6638 | 5.4568 | 6.2950 | 6.3832 |
| (0.1, 0, 0.2) | 0.4649 | 0.4843 | 0.6632 | 5.4473 | 6.2866 | 6.4292 |
| (0.1, 0, −0.4) | 0.4537 | 0.4879 | 0.6615 | 5.4557 | 6.2960 | 6.4057 |
| (0, 0.1, 0.2) | 0.4477 | 0.4897 | 0.6607 | 5.4491 | 6.2867 | 6.4199 |
| (0.1, 0, 0.3) | 0.4623 | 0.4893 | 0.6605 | 5.4550 | 6.2950 | 6.3996 |
| (0.1, 0, 0.5) | 0.4546 | 0.4915 | 0.6594 | 5.4603 | 6.3012 | 6.3861 |
| (0.1, 0, 0.4) | 0.4584 | 0.4922 | 0.6590 | 5.4601 | 6.3008 | 6.3841 |
| (0, 0.1, 0.1) | 0.4437 | 0.4933 | 0.6574 | 5.4415 | 6.2789 | 6.4642 |
| (0, 0.1, 0) | 0.4387 | 0.4957 | 0.6552 | 5.4369 | 6.2743 | 6.4976 |
| (0.1, 0.1, 0.3) | 0.4264 | 0.4941 | 0.6428 | 5.5544 | 6.4414 | 6.5137 |
| (0.1, 0.1, 0.4) | 0.4205 | 0.4955 | 0.6427 | 5.5570 | 6.4446 | 6.5040 |
| (0.1, 0.1, 0.2) | 0.4310 | 0.4908 | 0.6425 | 5.5483 | 6.4340 | 6.5406 |
| (0.1, 0.1, 0.5) | 0.4145 | 0.4946 | 0.6423 | 5.5549 | 6.4421 | 6.5133 |
| (0.1, 0.1, 0.1) | 0.4333 | 0.4866 | 0.6420 | 5.5412 | 6.4257 | 6.5768 |
| (0.1, 0.1, −0.4) | 0.4111 | 0.4914 | 0.6417 | 5.5491 | 6.4351 | 6.5400 |
| (0.1, 0.1, 0) | 0.4327 | 0.4828 | 0.6415 | 5.5356 | 6.4196 | 6.6074 |
| (0.1, 0.1, −0.3) | 0.4156 | 0.4869 | 0.6413 | 5.5419 | 6.4269 | 6.5777 |
| (0.1, 0.1, −0.2) | 0.4229 | 0.4829 | 0.6411 | 5.5361 | 6.4204 | 6.6114 |
| (0.1, 0.1, −0.1) | 0.4291 | 0.4812 | 0.6411 | 5.5337 | 6.4177 | 6.6222 |
| (0, 0.2, 0.4) | 0.3721 | 0.4004 | 0.5959 | 5.7400 | 6.5628 | 6.7228 |
| (0, 0.2, 0.3) | 0.3726 | 0.4047 | 0.5935 | 5.7378 | 6.5735 | 6.7198 |
| (0.1, 0.2, 0.3) | 0.3698 | 0.4502 | 0.5884 | 5.8179 | 6.7053 | 6.8471 |
| (0.1, 0.2, 0.4) | 0.3667 | 0.4505 | 0.5877 | 5.8181 | 6.7050 | 6.8474 |
| (0, 0.2, 0.2) | 0.3741 | 0.4163 | 0.5866 | 5.7324 | 6.6040 | 6.7126 |
| (0.1, 0.2, 0.2) | 0.3721 | 0.4508 | 0.5864 | 5.8143 | 6.7248 | 6.8411 |
| (0.2, 0.1, −0.2) | 0.3704 | 0.4511 | 0.5862 | 5.7983 | 6.8236 | 6.8441 |
| (0.2, 0.1, −0.1) | 0.3791 | 0.4525 | 0.5859 | 5.7979 | 6.8229 | 6.8313 |
| (0.2, 0, −0.1) | 0.3930 | 0.4386 | 0.5855 | 5.7154 | 6.6983 | 6.7178 |
| (0.2, 0.1, −0.3) | 0.3647 | 0.4507 | 0.5855 | 5.8019 | 6.8238 | 6.8288 |
| (0.2, 0, −0.2) | 0.3935 | 0.4319 | 0.5853 | 5.7178 | 6.7010 | 6.7121 |
| (0.1, 0.2, 0.5) | 0.3634 | 0.4514 | 0.5848 | 5.8148 | 6.7237 | 6.8420 |
| (0.2, 0.1, 0) | 0.3875 | 0.4543 | 0.5846 | 5.8008 | 6.7976 | 6.8270 |
| (0.2, 0, 0) | 0.3948 | 0.4419 | 0.5845 | 5.7169 | 6.6894 | 6.7000 |
| (0.2, 0, −0.3) | 0.3961 | 0.4224 | 0.5840 | 5.7233 | 6.6755 | 6.7073 |
| (0.2, 0.1, −0.4) | 0.3706 | 0.4519 | 0.5839 | 5.8074 | 6.7864 | 6.8358 |
| (0.2, 0.1, 0.1) | 0.3935 | 0.4562 | 0.5828 | 5.8061 | 6.7622 | 6.8340 |
| (0.2, 0, 0.1) | 0.3983 | 0.4416 | 0.5826 | 5.7218 | 6.6485 | 6.7057 |
| (0.1, 0.2, 0.1) | 0.3732 | 0.4519 | 0.5825 | 5.8086 | 6.7604 | 6.8329 |
| (0.2, 0.1, 0.5) | 0.3803 | 0.4542 | 0.5820 | 5.8128 | 6.7513 | 6.8436 |
| (0.2, 0, −0.4) | 0.4000 | 0.4105 | 0.5819 | 5.7297 | 6.6331 | 6.7153 |
| (0.2, 0.1, 0.2) | 0.3958 | 0.4576 | 0.5811 | 5.8117 | 6.7358 | 6.8423 |
| (0.2, 0.1, 0.4) | 0.3886 | 0.4567 | 0.5805 | 5.8159 | 6.7293 | 6.8489 |
| (0.1, 0.2, −0.4) | 0.3603 | 0.4524 | 0.5804 | 5.8092 | 6.7585 | 6.8340 |
| (0.2, 0, 0.2) | 0.4021 | 0.4375 | 0.5804 | 5.7282 | 6.6125 | 6.7137 |
| (0.2, 0.1, 0.3) | 0.3940 | 0.4580 | 0.5802 | 5.8154 | 6.7241 | 6.8485 |
| (0.2, 0, 0.5) | 0.4032 | 0.4035 | 0.5799 | 5.7348 | 6.6010 | 6.7222 |
| (0.2, 0, 0.3) | 0.4049 | 0.4295 | 0.5790 | 5.7338 | 6.5903 | 6.7212 |
| (0.2, 0, 0.4) | 0.4054 | 0.4178 | 0.5788 | 5.7364 | 6.5861 | 6.7247 |
| (0.1, 0.2, 0) | 0.3728 | 0.4532 | 0.5780 | 5.8033 | 6.8048 | 6.8258 |
| (0, 0.2, 0.1) | 0.3757 | 0.4317 | 0.5766 | 5.7258 | 6.6495 | 6.7046 |
| (0.1, 0.2, −0.3) | 0.3597 | 0.4534 | 0.5762 | 5.8037 | 6.8022 | 6.8267 |
| (0.1, 0.2, −0.1) | 0.3703 | 0.4540 | 0.5746 | 5.8001 | 6.8219 | 6.8395 |
| (0.1, 0.2, −0.2) | 0.3652 | 0.4540 | 0.5739 | 5.8003 | 6.8222 | 6.8380 |
| (0.2, 0.2, −0.2) | 0.3404 | 0.4575 | 0.5682 | 6.0261 | 7.1671 | 7.1787 |
| (0.2, 0.2, −0.1) | 0.3474 | 0.4587 | 0.5680 | 6.0271 | 7.1583 | 7.1786 |
| (0.2, 0.2, −0.3) | 0.3349 | 0.4583 | 0.5679 | 6.0276 | 7.1634 | 7.1802 |
| (0.2, 0.2, 0) | 0.3520 | 0.4612 | 0.5673 | 6.0302 | 7.1425 | 7.1519 |
| (0, 0.2, 0) | 0.3769 | 0.4456 | 0.5671 | 5.7205 | 6.6973 | 6.6986 |
| (0.2, 0.2, −0.4) | 0.3368 | 0.4606 | 0.5671 | 6.0311 | 7.1452 | 7.1693 |
| (0.2, 0.2, 0.1) | 0.3538 | 0.4643 | 0.5664 | 6.0344 | 7.1223 | 7.1275 |
| (0.2, 0.2, 0.5) | 0.3419 | 0.4637 | 0.5662 | 6.0353 | 7.1208 | 7.1459 |
| (0.2, 0.2, 0.2) | 0.3531 | 0.4666 | 0.5655 | 6.0380 | 7.1019 | 7.1186 |
| (0.2, 0.2, 0.4) | 0.3466 | 0.4663 | 0.5654 | 6.0385 | 7.1017 | 7.1281 |
| (0.2, 0.2, 0.3) | 0.3505 | 0.4674 | 0.5651 | 6.0396 | 7.0947 | 7.1186 |
| (0, 0.2, −0.1) | 0.3773 | 0.4515 | 0.5628 | 5.7186 | 6.6964 | 6.7205 |
| (0.3, 0.2, −0.3) | 0.3227 | 0.4348 | 0.5213 | 6.3531 | 7.4670 | 7.5070 |
| (0.3, 0.2, −0.4) | 0.3224 | 0.4350 | 0.5210 | 6.3552 | 7.4308 | 7.5436 |
| (0.3, 0.2, −0.2) | 0.3215 | 0.4351 | 0.5210 | 6.3528 | 7.4245 | 7.5490 |
| (0.3, 0.2, −0.1) | 0.3190 | 0.4359 | 0.5202 | 6.3543 | 7.3800 | 7.5427 |
| (0.3, 0.2, 0.5) | 0.3207 | 0.4357 | 0.5200 | 6.3583 | 7.3848 | 7.5169 |
| (0.3, 0.2, 0) | 0.3161 | 0.4369 | 0.5190 | 6.3572 | 7.3468 | 7.5167 |
| (0.3, 0.2, 0.4) | 0.3181 | 0.4367 | 0.5188 | 6.3611 | 7.3495 | 7.4929 |
| (0.2, 0.3, −0.3) | 0.3313 | 0.4250 | 0.5181 | 6.3543 | 7.4457 | 7.5158 |
| (0.2, 0.3, −0.2) | 0.3305 | 0.4250 | 0.5181 | 6.3541 | 7.4461 | 7.5148 |
| (0.3, 0.2, 0.1) | 0.3140 | 0.4377 | 0.5180 | 6.3603 | 7.3266 | 7.4931 |
| (0.3, 0.2, 0.3) | 0.3154 | 0.4375 | 0.5179 | 6.3627 | 7.3277 | 7.4792 |
| (0.2, 0.3, −0.1) | 0.3275 | 0.4257 | 0.5177 | 6.3558 | 7.3947 | 7.5353 |
| (0.3, 0.2, 0.2) | 0.3137 | 0.4379 | 0.5176 | 6.3624 | 7.3200 | 7.4794 |
| (0.2, 0.3, −0.4) | 0.3299 | 0.4256 | 0.5175 | 6.3563 | 7.3948 | 7.5390 |
| (0.2, 0.3, 0) | 0.3235 | 0.4268 | 0.5169 | 6.3588 | 7.3517 | 7.5113 |
| (0.3, 0.3, −0.3) | 0.3397 | 0.4457 | 0.5168 | 6.6383 | 7.7896 | 7.8177 |
| (0.2, 0.3, 0.5) | 0.3267 | 0.4268 | 0.5167 | 6.3593 | 7.3520 | 7.5166 |
| (0.3, 0.3, −0.4) | 0.3406 | 0.4458 | 0.5167 | 6.6389 | 7.7924 | 7.8227 |
| (0.3, 0.3, −0.2) | 0.3360 | 0.4459 | 0.5164 | 6.6387 | 7.7888 | 7.8148 |
| (0.3, 0.3, 0.5) | 0.3384 | 0.4462 | 0.5161 | 6.6403 | 7.7949 | 7.8292 |
| (0.2, 0.3, 0.1) | 0.3196 | 0.4280 | 0.5160 | 6.3619 | 7.3218 | 7.4884 |
| (0.2, 0.3, 0.4) | 0.3226 | 0.4279 | 0.5158 | 6.3623 | 7.3221 | 7.4923 |
| (0.3, 0.3, −0.1) | 0.3299 | 0.4465 | 0.5156 | 6.6399 | 7.7908 | 7.8119 |
| (0.2, 0.3, 0.2) | 0.3179 | 0.4286 | 0.5154 | 6.3639 | 7.3067 | 7.4757 |
| (0.2, 0.3, 0.3) | 0.3191 | 0.4286 | 0.5154 | 6.3641 | 7.3068 | 7.4772 |
| (0.3, 0.3, 0.4) | 0.3338 | 0.4468 | 0.5153 | 6.6419 | 7.7943 | 7.8347 |
| (0.3, 0.3, 0) | 0.3231 | 0.4472 | 0.5147 | 6.6416 | 7.7941 | 7.8060 |
| (0.3, 0.3, 0.3) | 0.3274 | 0.4474 | 0.5145 | 6.6432 | 7.7892 | 7.8293 |
| (0.3, 0.3, 0.1) | 0.3190 | 0.4476 | 0.5141 | 6.6430 | 7.7893 | 7.8087 |
| (0.3, 0.3, 0.2) | 0.3213 | 0.4476 | 0.5141 | 6.6436 | 7.7856 | 7.8182 |
| (0.1, 0.3, 0.3) | 0.3170 | 0.3768 | 0.4996 | 6.1804 | 6.9382 | 7.2368 |
| (0.1, 0.3, 0.2) | 0.3174 | 0.3777 | 0.4993 | 6.1786 | 6.9494 | 7.2442 |
| (0.1, 0.3, 0.4) | 0.3181 | 0.3775 | 0.4988 | 6.1789 | 6.9483 | 7.2452 |
| (0.1, 0.3, 0.1) | 0.3192 | 0.3800 | 0.4982 | 6.1742 | 6.9812 | 7.2659 |
| (0.3, 0.1, −0.2) | 0.3176 | 0.4024 | 0.4980 | 6.1612 | 7.1300 | 7.2945 |
| (0.3, 0.1, −0.3) | 0.3184 | 0.4007 | 0.4979 | 6.1633 | 7.1309 | 7.2890 |
| (0.1, 0.3, 0.5) | 0.3205 | 0.3796 | 0.4973 | 6.1747 | 6.9792 | 7.2680 |
| (0.3, 0.1, −0.4) | 0.3201 | 0.3982 | 0.4973 | 6.1676 | 7.0731 | 7.2979 |
| (0.3, 0.1, −0.1) | 0.3182 | 0.4028 | 0.4973 | 6.1622 | 7.0741 | 7.3281 |
| (0.1, 0.3, 0) | 0.3219 | 0.3828 | 0.4964 | 6.1690 | 7.0318 | 7.2956 |
| (0.3, 0.1, 0) | 0.3200 | 0.4017 | 0.4962 | 6.1658 | 7.0208 | 7.3021 |
| (0.3, 0.1, 0.5) | 0.3221 | 0.3959 | 0.4961 | 6.1727 | 7.0182 | 7.2686 |
| (0.1, 0.3, −0.4) | 0.3232 | 0.3824 | 0.4955 | 6.1694 | 7.0291 | 7.2977 |
| (0.3, 0.1, 0.1) | 0.3222 | 0.3995 | 0.4950 | 6.1709 | 6.9822 | 7.2730 |
| (0.3, 0.1, 0.4) | 0.3237 | 0.3947 | 0.4950 | 6.1766 | 6.9797 | 7.2478 |
| (0.1, 0.3, −0.1) | 0.3244 | 0.3851 | 0.4947 | 6.1649 | 7.0958 | 7.3119 |
| (0.3, 0.1, 0.2) | 0.3239 | 0.3970 | 0.4943 | 6.1754 | 6.9617 | 7.2506 |
| (0.3, 0.1, 0.3) | 0.3244 | 0.3952 | 0.4943 | 6.1776 | 6.9606 | 7.2413 |
| (0.1, 0.3, −0.3) | 0.3252 | 0.3849 | 0.4941 | 6.1652 | 7.0928 | 7.3130 |
| (0.1, 0.3, −0.2) | 0.3257 | 0.3860 | 0.4938 | 6.1635 | 7.1389 | 7.2622 |
| (0, 0.3, 0.3) | 0.3106 | 0.3393 | 0.4922 | 6.1159 | 6.8106 | 7.1525 |
| (0, 0.3, 0.2) | 0.3121 | 0.3446 | 0.4901 | 6.1121 | 6.8335 | 7.1688 |
| (0, 0.3, 0.1) | 0.3142 | 0.3534 | 0.4863 | 6.1061 | 6.8780 | 7.1975 |
| (0.4, 0.4, 0.5) | 0.4096 | 0.4495 | 0.4852 | 7.2883 | 7.8740 | 8.0904 |
| (0.4, 0.4, −0.4) | 0.4086 | 0.4491 | 0.4852 | 7.2884 | 7.8730 | 8.0878 |
| (0.4, 0.4, −0.3) | 0.4063 | 0.4485 | 0.4849 | 7.2885 | 7.8743 | 8.0891 |
| (0.4, 0.4, 0.4) | 0.4092 | 0.4495 | 0.4847 | 7.2883 | 7.8768 | 8.0959 |
| (0.4, 0.4, −0.2) | 0.4030 | 0.4479 | 0.4843 | 7.2887 | 7.8773 | 8.0938 |
| (0.4, 0.4, 0.3) | 0.4074 | 0.4491 | 0.4841 | 7.2884 | 7.8804 | 8.1025 |
| (0.4, 0.4, −0.1) | 0.3994 | 0.4475 | 0.4837 | 7.2888 | 7.8810 | 8.1001 |
| (0.4, 0.4, 0.2) | 0.4043 | 0.4486 | 0.4835 | 7.2886 | 7.8835 | 8.1075 |
| (0.4, 0.3, −0.4) | 0.3577 | 0.4344 | 0.4834 | 6.9793 | 7.6701 | 8.0869 |
| (0.4, 0.4, 0) | 0.3980 | 0.4476 | 0.4832 | 7.2889 | 7.8839 | 8.1060 |
| (0.4, 0.3, 0.5) | 0.3582 | 0.4352 | 0.4831 | 6.9800 | 7.6682 | 8.1151 |
| (0.4, 0.3, −0.3) | 0.3550 | 0.4340 | 0.4831 | 6.9793 | 7.6706 | 8.0782 |
| (0.4, 0.4, 0.1) | 0.4006 | 0.4480 | 0.4831 | 7.2888 | 7.8849 | 8.1088 |
| (0.4, 0.3, 0.4) | 0.3566 | 0.4362 | 0.4822 | 6.9810 | 7.6658 | 8.1376 |
| (0.4, 0.3, −0.2) | 0.3502 | 0.4343 | 0.4822 | 6.9798 | 7.6695 | 8.0892 |
| (0, 0.3, 0) | 0.3161 | 0.3625 | 0.4821 | 6.1001 | 6.9406 | 7.2295 |
| (0.4, 0.3, 0.3) | 0.3534 | 0.4369 | 0.4811 | 6.9821 | 7.6639 | 8.1127 |
| (0.4, 0.3, −0.1) | 0.3442 | 0.4351 | 0.4811 | 6.9809 | 7.6675 | 8.1115 |
| (0.3, 0, −0.2) | 0.3129 | 0.3856 | 0.4806 | 6.0942 | 7.0248 | 7.1914 |
| (0.3, 0, −0.3) | 0.3176 | 0.3802 | 0.4803 | 6.0982 | 6.9839 | 7.2306 |
| (0.3, 0, −0.1) | 0.3091 | 0.3884 | 0.4803 | 6.0935 | 6.9867 | 7.2472 |
| (0.4, 0.3, 0) | 0.3404 | 0.4361 | 0.4803 | 6.9819 | 7.6652 | 8.1002 |
| (0.4, 0.3, 0.2) | 0.3488 | 0.4372 | 0.4803 | 6.9826 | 7.6631 | 8.0939 |
| (0.4, 0.3, 0.1) | 0.3436 | 0.4369 | 0.4799 | 6.9826 | 7.6636 | 8.0897 |
| (0.3, 0, 0) | 0.3070 | 0.3879 | 0.4796 | 6.0964 | 6.9258 | 7.2347 |
| (0.3, 0, −0.4) | 0.3221 | 0.3735 | 0.4796 | 6.1042 | 6.9206 | 7.1986 |
| (0, 0.3, −0.2) | 0.3172 | 0.3684 | 0.4793 | 6.0966 | 7.0068 | 7.1910 |
| (0.3, 0.4, 0.5) | 0.3734 | 0.4209 | 0.4789 | 6.9812 | 7.6775 | 8.0842 |
| (0.3, 0.4, −0.4) | 0.3739 | 0.4216 | 0.4789 | 6.9806 | 7.6772 | 8.0776 |
| (0.3, 0, 0.1) | 0.3076 | 0.3845 | 0.4787 | 6.1019 | 6.8751 | 7.2046 |

BoltzTraP2 returned 0.6996 eV for the valence band's top and 5.3304 eV for the conduction band's bottom. Their difference is a gap of 4.631 eV, against 4.561 eV in the run that relaxed the cell, which had rVV10 and other settings. A semilocal gap is too narrow, and a hybrid functional widens it by mixing in exact exchange. In separate runs in our DFT code, the dielectric-dependent hybrid of r²SCAN made this state's gap 2.998 eV wider than r²SCAN did, so for transport the two sides were moved that much further apart. That matters only for carriers that heat excites across it, and leaves the masses as they are.

A series can swing between its points, so 20 further k-points beside the edges were calculated and kept out of the fit:

| k | V1 calculated | V1 fitted | C1 calculated | C1 fitted |
| --- | --- | --- | --- | --- |
| (0.007, −0.003, 0.007) | 0.6993 | 0.6994 | 5.3311 | 5.3311 |
| (0.005, 0.016, −0.027) | 0.6982 | 0.6981 | 5.3334 | 5.3336 |
| (−0.019, 0.01, 0.019) | 0.6979 | 0.6978 | 5.3354 | 5.3357 |
| (−0.035, 0.041, −0.064) | 0.6877 | 0.6872 | 5.3627 | 5.3639 |
| (0.007, −0.003, 0.107) | 0.6983 | 0.6983 | 5.3341 | 5.3342 |
| (0.005, 0.016, 0.073) | 0.6976 | 0.6976 | 5.3352 | 5.3354 |
| (−0.019, 0.01, 0.119) | 0.6969 | 0.6968 | 5.3388 | 5.3391 |
| (−0.035, 0.041, 0.036) | 0.6879 | 0.6873 | 5.3623 | 5.3635 |
| (0.007, −0.003, 0.207) | 0.6958 | 0.6958 | 5.3415 | 5.3415 |
| (0.005, 0.016, 0.173) | 0.6956 | 0.6956 | 5.3417 | 5.3418 |
| (−0.019, 0.01, 0.219) | 0.6945 | 0.6943 | 5.3463 | 5.3466 |
| (−0.035, 0.041, 0.136) | 0.6870 | 0.6865 | 5.3668 | 5.3680 |
| (0.007, −0.003, 0.307) | 0.6927 | 0.6927 | 5.3502 | 5.3503 |
| (0.005, 0.016, 0.273) | 0.6928 | 0.6927 | 5.3504 | 5.3506 |
| (−0.019, 0.01, 0.319) | 0.6914 | 0.6914 | 5.3550 | 5.3552 |
| (−0.035, 0.041, 0.236) | 0.6853 | 0.6850 | 5.3746 | 5.3759 |
| (0.007, −0.003, 0.407) | 0.6902 | 0.6902 | 5.3572 | 5.3573 |
| (0.005, 0.016, 0.373) | 0.6902 | 0.6902 | 5.3581 | 5.3582 |
| (−0.019, 0.01, 0.419) | 0.6890 | 0.6890 | 5.3617 | 5.3619 |
| (−0.035, 0.041, 0.336) | 0.6835 | 0.6834 | 5.3830 | 5.3840 |

Over all the bands, weighted by how near each level is to its edge, the root mean square miss is 0.6 meV. The series doesn't overshoot the calculated edges.

### Valleys and band edges

A valley is a minimum of a band's distance from the gap. Minima with a barrier of under 15 meV between them count as one valley, which is placed at a point of symmetry if it holds one, and its depth is that of its lowest point. These lie within 0.3 eV of their edge. Copies are those that symmetry makes, less any that are joined in that way, and more copies or bands hold more carriers at the same energy.

| Carriers | k | Depth (eV) | Copies | Bands |
| --- | --- | --- | --- | --- |
| holes | (0, 0, 0) | 0.000 | 1 | 1 |
| holes | (0, 0, 0.5) | 0.174 | 1 | 1 |
| holes | (0, 0, 0.5) | 0.215 | 1 | 1 |
| holes | (0.5, 0.5, 0) | 0.231 | 1 | 1 |
| holes | (0, 0, 0) | 0.239 | 1 | 1 |
| holes | (0.5, 0.5, 0) | 0.252 | 1 | 2 |
| electrons | (0, 0, 0) | 0.000 | 1 | 1 |

The highest valence band is 0.38 eV wide among the calculated points, and the lowest conduction band 2.50 eV.

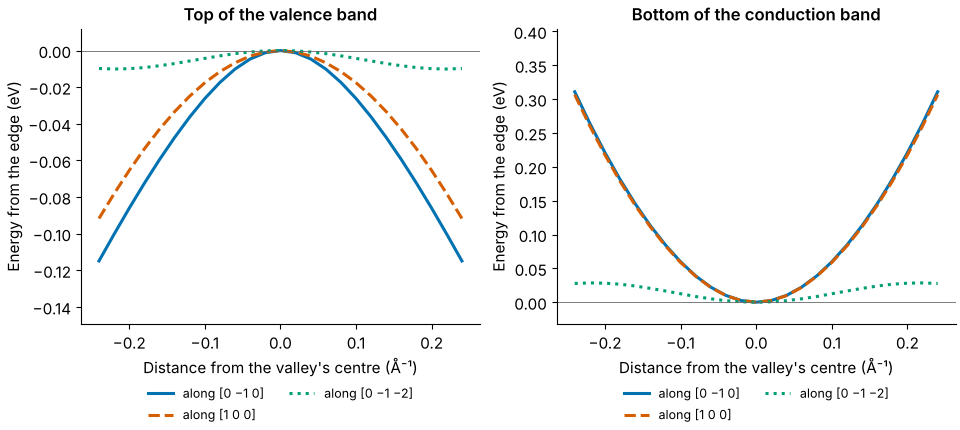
The interpolated bands of Li5H2NO2 (S1) near each edge, in r²SCAN, along the three principal axes of that side's conductivity. Thick lines are the band at the edge, and thin ones any of the next three that come into view. The two panels have their own scales.

The band at the holes' edge, in eV from that edge, through k = (0, 0, 0):

| Distance (Å⁻¹) | Along [0 −1 0] | Along [1 0 0] | Along [0 −1 −2] |
| --- | --- | --- | --- |
| −0.24 | −0.1149 | −0.0917 | −0.0098 |
| −0.22 | −0.1003 | −0.0782 | −0.0101 |
| −0.20 | −0.0861 | −0.0655 | −0.0099 |
| −0.18 | −0.0725 | −0.0537 | −0.0093 |
| −0.16 | −0.0596 | −0.0430 | −0.0083 |
| −0.14 | −0.0475 | −0.0334 | −0.0071 |
| −0.12 | −0.0363 | −0.0249 | −0.0057 |
| −0.10 | −0.0262 | −0.0176 | −0.0043 |
| −0.08 | −0.0174 | −0.0115 | −0.0029 |
| −0.06 | −0.0101 | −0.0067 | −0.0017 |
| −0.04 | −0.0046 | −0.0030 | −0.0008 |
| −0.02 | −0.0012 | −0.0008 | −0.0002 |
| 0.00 | 0.0000 | 0.0000 | 0.0000 |
| 0.02 | −0.0012 | −0.0008 | −0.0002 |
| 0.04 | −0.0046 | −0.0030 | −0.0008 |
| 0.06 | −0.0101 | −0.0067 | −0.0017 |
| 0.08 | −0.0174 | −0.0115 | −0.0029 |
| 0.10 | −0.0262 | −0.0176 | −0.0043 |
| 0.12 | −0.0363 | −0.0249 | −0.0057 |
| 0.14 | −0.0475 | −0.0334 | −0.0071 |
| 0.16 | −0.0596 | −0.0430 | −0.0083 |
| 0.18 | −0.0725 | −0.0537 | −0.0093 |
| 0.20 | −0.0861 | −0.0655 | −0.0099 |
| 0.22 | −0.1003 | −0.0782 | −0.0101 |
| 0.24 | −0.1149 | −0.0917 | −0.0098 |

Its rise is its mean move away from the gap at ±0.04 Å⁻¹, and a parabola has m/mₑ = 3.81 eV Å² × k² over that rise. These masses are the fitted series' at this one point, and the next section's average over all the warm carriers.

| Along | Rise (meV) | Mass (mₑ) |
| --- | --- | --- |
| [0 −1 0] | 4.60 | 1.3 |
| [1 0 0] | 3.00 | 2.0 |
| [0 −1 −2] | 0.80 | 7.6 |

The band at the electrons' edge, in eV from that edge, through k = (0, 0, 0):

| Distance (Å⁻¹) | Along [0 −1 0] | Along [1 0 0] | Along [0 −1 −2] |
| --- | --- | --- | --- |
| −0.24 | 0.3108 | 0.3065 | 0.0277 |
| −0.22 | 0.2641 | 0.2602 | 0.0285 |
| −0.20 | 0.2209 | 0.2175 | 0.0281 |
| −0.18 | 0.1813 | 0.1785 | 0.0266 |
| −0.16 | 0.1454 | 0.1431 | 0.0239 |
| −0.14 | 0.1131 | 0.1113 | 0.0204 |
| −0.12 | 0.0845 | 0.0831 | 0.0166 |
| −0.10 | 0.0597 | 0.0587 | 0.0125 |
| −0.08 | 0.0388 | 0.0382 | 0.0084 |
| −0.06 | 0.0222 | 0.0218 | 0.0050 |
| −0.04 | 0.0100 | 0.0098 | 0.0023 |
| −0.02 | 0.0025 | 0.0025 | 0.0006 |
| 0.00 | 0.0000 | 0.0000 | 0.0000 |
| 0.02 | 0.0025 | 0.0025 | 0.0006 |
| 0.04 | 0.0100 | 0.0098 | 0.0023 |
| 0.06 | 0.0222 | 0.0218 | 0.0050 |
| 0.08 | 0.0388 | 0.0382 | 0.0084 |
| 0.10 | 0.0597 | 0.0587 | 0.0125 |
| 0.12 | 0.0845 | 0.0831 | 0.0166 |
| 0.14 | 0.1131 | 0.1113 | 0.0204 |
| 0.16 | 0.1454 | 0.1431 | 0.0239 |
| 0.18 | 0.1813 | 0.1785 | 0.0266 |
| 0.20 | 0.2209 | 0.2175 | 0.0281 |
| 0.22 | 0.2641 | 0.2602 | 0.0285 |
| 0.24 | 0.3108 | 0.3065 | 0.0277 |

Its rises and masses are found in the same way.

| Along | Rise (meV) | Mass (mₑ) |
| --- | --- | --- |
| [0 −1 0] | 10.00 | 0.61 |
| [1 0 0] | 9.80 | 0.62 |
| [0 −1 −2] | 2.30 | 2.7 |

### Effective masses

The mass that counts for conduction averages over every valley and band that the carriers occupy. With one time τ between collisions, σ = ne²τ/m, so the calculated σ/τ and n give the tensor 1/m without any knowledge of τ.

For holes at 300 K, BoltzTraP2 returned these densities and conductivities, with σ/τ in 10¹⁶ S/(m s):

| Fermi level into the band (eV) | Holes per cm³ | xx | xy | xz | yy | yz | zz |
| --- | --- | --- | --- | --- | --- | --- | --- |
| −0.240 | 1.41×10¹⁶ | 0.0006 | 0.0000 | −0.0017 | 0.0149 | 0.0000 | 0.0136 |
| −0.220 | 3.06×10¹⁶ | 0.0013 | 0.0000 | −0.0036 | 0.0323 | 0.0000 | 0.0295 |
| −0.200 | 6.62×10¹⁶ | 0.0028 | 0.0000 | −0.0079 | 0.0699 | 0.0000 | 0.0639 |
| −0.180 | 1.44×10¹⁷ | 0.0060 | 0.0000 | −0.0171 | 0.1515 | 0.0000 | 0.1384 |
| −0.160 | 3.11×10¹⁷ | 0.0130 | 0.0000 | −0.0371 | 0.3283 | 0.0000 | 0.2999 |
| −0.140 | 6.74×10¹⁷ | 0.0281 | 0.0000 | −0.0804 | 0.7108 | 0.0000 | 0.6495 |
| −0.120 | 1.46×10¹⁸ | 0.0608 | 0.0000 | −0.1739 | 1.5370 | 0.0000 | 1.4047 |
| −0.100 | 3.15×10¹⁸ | 0.1309 | 0.0000 | −0.3751 | 3.3147 | 0.0000 | 3.0303 |
| −0.080 | 6.76×10¹⁸ | 0.2802 | 0.0000 | −0.8050 | 7.1070 | 0.0000 | 6.5015 |
| −0.060 | 1.44×10¹⁹ | 0.5916 | 0.0000 | −1.7081 | 15.0547 | 0.0001 | 13.7907 |
| −0.040 | 3.00×10¹⁹ | 1.2161 | 0.0000 | −3.5436 | 31.1291 | 0.0001 | 28.5933 |
| −0.020 | 6.03×10¹⁹ | 2.3857 | 0.0000 | −7.0500 | 61.5696 | 0.0003 | 56.8377 |

Between those rows, the 1.0×10¹⁷ holes per cm³ of a net doping of 10¹⁷ have this σ/τ, in the same unit:

```
    0.004175     0.000000    -0.011938
    0.000000     0.105561     0.000000
   -0.011938     0.000000     0.096449
```

Dividing by ne²/mₑ = 0.2818, also in that unit, gives 1/m in 1/mₑ:

```
    0.01482     0.00000    -0.04237
    0.00000     0.37460     0.00000
   -0.04237     0.00000     0.34227
```

Its principal masses are 2.7 along [0 −1 0], 2.9 along [−1 0 0] and over 30 along [0 −1 −2]. The conductivity mass of grains side by side is their harmonic mean, 4.10 mₑ. The Fermi level lies 0.189 eV from the edge, inside the gap, where one parabolic band of free electrons would hold 1.65×10¹⁶ per cm³. The density-of-states mass is therefore (1.00×10¹⁷/1.65×10¹⁶)^(2/3) = 3.32 mₑ.

With four different tenths of the k-points left out of the fit, though never the two at the edges, the conductivity mass is 4.100, 4.101, 4.100 and 4.101. Its largest change, 0.0014 mₑ, is taken as the error from the sampling.

For electrons at 300 K, BoltzTraP2 returned these densities and conductivities, with σ/τ in 10¹⁶ S/(m s):

| Fermi level into the band (eV) | Electrons per cm³ | xx | xy | xz | yy | yz | zz |
| --- | --- | --- | --- | --- | --- | --- | --- |
| −0.200 | 1.30×10¹⁶ | 0.0044 | 0.0000 | −0.0065 | 0.0557 | 0.0000 | 0.0539 |
| −0.180 | 2.82×10¹⁶ | 0.0096 | 0.0000 | −0.0141 | 0.1207 | 0.0000 | 0.1167 |
| −0.160 | 6.10×10¹⁶ | 0.0209 | 0.0000 | −0.0305 | 0.2615 | 0.0000 | 0.2529 |
| −0.140 | 1.32×10¹⁷ | 0.0452 | 0.0000 | −0.0661 | 0.5664 | 0.0000 | 0.5477 |
| −0.120 | 2.86×10¹⁷ | 0.0977 | 0.0000 | −0.1430 | 1.2255 | 0.0000 | 1.1851 |
| −0.100 | 6.18×10¹⁷ | 0.2103 | 0.0000 | −0.3089 | 2.6459 | 0.0000 | 2.5585 |
| −0.080 | 1.33×10¹⁸ | 0.4495 | 0.0000 | −0.6641 | 5.6863 | 0.0000 | 5.4984 |
| −0.060 | 2.83×10¹⁸ | 0.9459 | 0.0000 | −1.4152 | 12.1042 | −0.0001 | 11.7039 |
| −0.040 | 5.91×10¹⁸ | 1.9298 | 0.0001 | −2.9617 | 25.2760 | −0.0003 | 24.4393 |
| −0.020 | 1.19×10¹⁹ | 3.7190 | 0.0000 | −5.9913 | 50.9278 | −0.0013 | 49.2384 |
| 0.000 | 2.28×10¹⁹ | 6.5416 | −0.0001 | −11.4544 | 96.7376 | −0.0041 | 93.5187 |
| +0.020 | 4.01×10¹⁹ | 10.2112 | −0.0001 | −20.2194 | 169.2800 | −0.0090 | 163.6250 |
| +0.040 | 6.45×10¹⁹ | 14.1030 | 0.0012 | −32.5074 | 269.5880 | −0.0124 | 260.5430 |
| +0.060 | 9.48×10¹⁹ | 17.6566 | 0.0037 | −47.6940 | 392.1670 | −0.0088 | 378.9500 |

Between those rows, the 1.0×10¹⁷ electrons per cm³ of a net doping of 10¹⁷ have this σ/τ, in the same unit:

```
    0.0342     0.0000    -0.0500
    0.0000     0.4285     0.0000
   -0.0500     0.0000     0.4143
```

Dividing by ne²/mₑ = 0.2818, also in that unit, gives 1/m in 1/mₑ:

```
    0.121     0.000    -0.177
    0.000     1.521     0.000
   -0.177     0.000     1.470
```

Its principal masses are 0.66 along [0 −1 0], 0.67 along [−1 0 0] and 10 along [0 −1 −2]. The conductivity mass of grains side by side is their harmonic mean, 0.964 mₑ. The Fermi level lies 0.147 eV from the edge, inside the gap, where one parabolic band of free electrons would hold 8.43×10¹⁶ per cm³. The density-of-states mass is therefore (1.00×10¹⁷/8.43×10¹⁶)^(2/3) = 1.12 mₑ.

With four different tenths of the k-points left out of the fit, though never the two at the edges, the conductivity mass is 0.9640, 0.9644, 0.9640 and 0.9635. Its largest change, 4.7×10⁻⁴ mₑ, is taken as the error from the sampling. BoltzTraP2's four fits and sums, for both carriers, took 145 s on 4 CPUs (Intel Xeon @ 2.80GHz).

Hotter carriers reach further from the edge, where a band is no longer a parabola and other valleys begin:

| Carriers | T (K) | Lightest | Middle | Heaviest | Conductivity mass | Density-of-states mass |
| --- | --- | --- | --- | --- | --- | --- |
| holes | 300 | 2.67 | 2.88 | over 30 | 4.10 | 3.32 |
| holes | 600 | 3.86 | 4.06 | over 30 | 5.86 | 3.58 |
| holes | 900 | 5.49 | 5.89 | over 30 | 8.40 | 4.21 |
| electrons | 300 | 0.658 | 0.670 | 10.2 | 0.964 | 1.12 |
| electrons | 600 | 0.690 | 0.702 | 20.8 | 1.03 | 1.05 |
| electrons | 900 | 0.715 | 0.727 | over 30 | 1.07 | 0.984 |

### The undoped crystal

A band holds carriers as N = 2(m kT/2πħ²)^(3/2) levels at its edge would, with m the density-of-states mass above. Heat then excites nᵢ = √(N_c N_v) exp(−E_g/2kT) of each kind. The gap is 4.631 + 2.998 = 7.629 eV, with the correction from the dielectric-dependent hybrid of r²SCAN, and is kept at its value for atoms at rest. Hybrids differ in how much exact exchange they mix in, and so in the gap. In the calculation of this polymorph's optics, HSE06 widens it by 5.595 − 4.560 = 1.035 eV. That would multiply nᵢ at 300 K by exp((2.998 − 1.035) eV/2kT), which is about 3.1×10¹⁶, and shows how uncertain nᵢ is.

| T (K) | N_c (per cm³) | N_v (per cm³) | E_g/2kT | nᵢ (per cm³) | Fermi level above the valence top (eV) |
| --- | --- | --- | --- | --- | --- |
| 300 | 2.98×10¹⁹ | 1.52×10²⁰ | 147.55 | 5.60×10⁻⁴⁵ | 3.835 |
| 600 | 7.64×10¹⁹ | 4.81×10²⁰ | 73.77 | 1.75×10⁻¹² | 3.862 |
| 900 | 1.27×10²⁰ | 1.13×10²¹ | 49.18 | 0.165 | 3.899 |

### The Hall effect

With one kind of carrier alone, a Hall measurement gives n/r in place of the carriers' density n. With one time between collisions, the factor r is 1 for a single parabolic band, and departs from it where bands are warped or where light and heavy carriers conduct together. The sums were taken on a mesh of 125×125×45. For each carrier, S is the sum of v²(−∂f/∂E) along an axis, in 1/mₑ, and A is that of the slopes times the band's curvature in the plane of two axes, in 1/mₑ². For a field along axis 3, r₃ = A₁₂/(S₁S₂), and likewise for the others. None is given where the carriers would have to move along an axis with a mass over 3, since they would hop. A time that changes with energy would raise r. The fit and these sums took 56 s on 16 CPUs (Intel Xeon).

For electrons, axes 1, 2 and 3 lie along [0 −1 0], [1 0 0] and [0 −1 −2].

| T (K) | Per cm³ | S₁ | S₂ | S₃ | A₂₃ | A₁₃ | A₁₂ | r₃ |
| --- | --- | --- | --- | --- | --- | --- | --- | --- |
| 300 | 10¹⁷ | 1.520 | 1.493 | 0.09840 | 0.1510 | 0.1533 | 2.273 | 1.00 |
| 300 | 10¹⁹ | 1.514 | 1.487 | 0.08917 | 0.1362 | 0.1384 | 2.256 | 1.00 |
| 300 | 10²⁰ | 1.465 | 1.439 | 0.04132 | 0.06087 | 0.06173 | 2.111 | 1.00 |
| 600 | 10¹⁷ | 1.450 | 1.425 | 0.04814 | 0.07221 | 0.07324 | 2.072 | 1.00 |
| 600 | 10¹⁹ | 1.446 | 1.421 | 0.04569 | 0.06836 | 0.06933 | 2.062 | 1.00 |
| 600 | 10²⁰ | 1.415 | 1.390 | 0.02944 | 0.04318 | 0.04371 | 1.973 | 1.00 |
| 900 | 10¹⁷ | 1.399 | 1.376 | 0.03082 | 0.04565 | 0.04623 | 1.933 | 1.00 |
| 900 | 10¹⁹ | 1.396 | 1.373 | 0.02974 | 0.04398 | 0.04453 | 1.926 | 1.00 |
| 900 | 10²⁰ | 1.373 | 1.351 | 0.02186 | 0.03193 | 0.03227 | 1.862 | 1.00 |

### Limits

A mass's error bar is its largest change when a tenth of the k-points is left out of the fit. That covers the sampling alone, and not the functional or the model. Along [0 −1 −2] the electrons' mass is over 3, so their motion that way would be by hopping, and band transport's values along it aren't to be believed. No Boltzmann mobility is given for holes. The holes' conductivity mass is over 3 electron masses, so they would go only about an atomic spacing between collisions, and band transport doesn't describe them. No Boltzmann mobility is given for electrons. It would need the static permittivity and the elastic constants of this cell from DFT. Whether the crystal can be doped is a question for its defects.

## Thermoelectric transport in Li5H2NO2 (S1)

The bands are VASP's, in r²SCAN, with a Hubbard U where the polymorph has one.

The values are those of state S1, which stands for the polymorph. The bands, and any rates of scattering, are those of the calculation of the carriers.

### From the bands alone

The Seebeck coefficient S is the mean entropy that a carrier takes with it, over its charge. It depends on how the time between collisions changes with energy, and not on its size, so with few carriers, all of one kind, the bands nearly settle it. Rigid bands are filled to each doping. Two simple models show how much it hangs on the scattering: one time for all carriers, and a rate in proportion to the density of states, as sound waves give. σ/τ is the conductivity for each second of that one time. A mean S is tr(σS)/tr σ, in which each direction counts by its conductivity, so off-diagonal terms can put it outside the three entries shown. The second model's rate can turn the sign of S, which is that model's doing and no prediction. Where heat excites about as many carriers as the doping gives, electrons and holes cancel in S, which then hangs on the gap and on the ratio of their times.

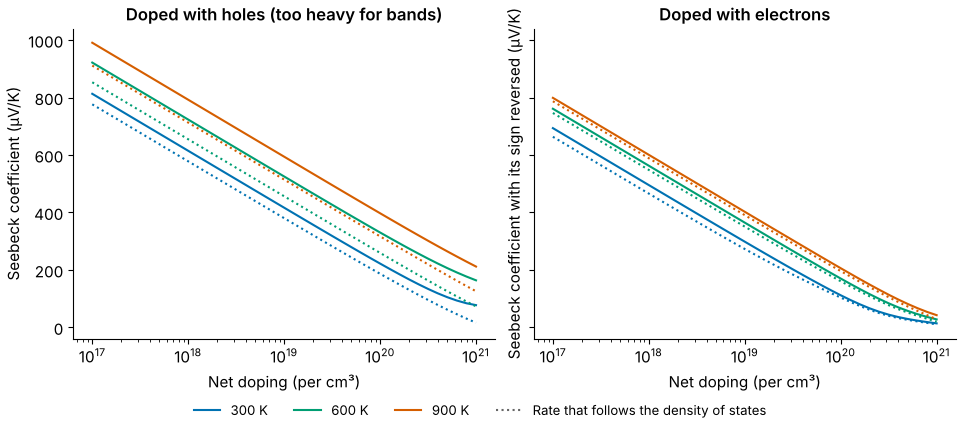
The Seebeck coefficient of Li5H2NO2 (S1) from its bands alone, for grains side by side. Solid lines give every carrier the same time between collisions, and dotted ones a rate of scattering in proportion to the density of states. Where the carriers are too heavy for bands, the values are only formal.

With holes, which are too heavy for band transport, so that these are formal values, BoltzTraP2's sums give the following, with S in μV/K:

| T (K) | Net doping per cm³ | Fermi level into the band (eV) | S xx | S yy | S zz | Mean S | Mean S in the second model | σ/τ (S/(m s)) |
| --- | --- | --- | --- | --- | --- | --- | --- | --- |
| 300 | 10¹⁷ | −0.189 | +801 | +810 | +816 | +813 | +776 | 6.87×10¹⁴ |
| 300 | 3×10¹⁷ | −0.161 | +706 | +715 | +722 | +718 | +682 | 2.06×10¹⁵ |
| 300 | 10¹⁸ | −0.130 | +603 | +612 | +618 | +615 | +578 | 6.87×10¹⁵ |
| 300 | 3×10¹⁸ | −0.101 | +509 | +517 | +523 | +520 | +483 | 2.06×10¹⁶ |
| 300 | 10¹⁹ | −0.070 | +406 | +414 | +420 | +417 | +380 | 6.84×10¹⁶ |
| 300 | 3×10¹⁹ | −0.040 | +315 | +320 | +326 | +323 | +287 | 2.03×10¹⁷ |
| 300 | 10²⁰ | −0.004 | +223 | +219 | +225 | +222 | +187 | 6.56×10¹⁷ |
| 300 | 3×10²⁰ | +0.037 | +146 | +136 | +140 | +138 | +99 | 1.80×10¹⁸ |
| 300 | 10²¹ | +0.107 | +67 | +78 | +77 | +77 | +16 | 4.70×10¹⁸ |
| 600 | 10¹⁷ | −0.438 | +939 | +922 | +921 | +922 | +853 | 4.81×10¹⁴ |
| 600 | 3×10¹⁷ | −0.382 | +845 | +828 | +826 | +827 | +759 | 1.44×10¹⁵ |
| 600 | 10¹⁸ | −0.319 | +741 | +724 | +722 | +723 | +655 | 4.81×10¹⁵ |
| 600 | 3×10¹⁸ | −0.262 | +647 | +629 | +628 | +629 | +560 | 1.44×10¹⁶ |
| 600 | 10¹⁹ | −0.200 | +543 | +526 | +524 | +525 | +456 | 4.79×10¹⁶ |
| 600 | 3×10¹⁹ | −0.142 | +450 | +432 | +430 | +431 | +362 | 1.43×10¹⁷ |
| 600 | 10²⁰ | −0.078 | +350 | +331 | +329 | +330 | +259 | 4.68×10¹⁷ |
| 600 | 3×10²⁰ | −0.015 | +265 | +245 | +241 | +243 | +167 | 1.33×10¹⁸ |
| 600 | 10²¹ | +0.066 | +193 | +167 | +160 | +164 | +73 | 3.82×10¹⁸ |
| 900 | 10¹⁷ | −0.724 | +1026 | +993 | +988 | +991 | +911 | 3.35×10¹⁴ |
| 900 | 3×10¹⁷ | −0.638 | +931 | +898 | +893 | +896 | +817 | 1.01×10¹⁵ |
| 900 | 10¹⁸ | −0.545 | +827 | +795 | +789 | +792 | +713 | 3.35×10¹⁵ |
| 900 | 3×10¹⁸ | −0.460 | +733 | +700 | +695 | +698 | +618 | 1.01×10¹⁶ |
| 900 | 10¹⁹ | −0.366 | +629 | +596 | +591 | +594 | +515 | 3.35×10¹⁶ |
| 900 | 3×10¹⁹ | −0.281 | +535 | +502 | +497 | +500 | +420 | 1.00×10¹⁷ |
| 900 | 10²⁰ | −0.186 | +433 | +400 | +394 | +397 | +317 | 3.30×10¹⁷ |
| 900 | 3×10²⁰ | −0.098 | +342 | +308 | +302 | +306 | +224 | 9.61×10¹⁷ |
| 900 | 10²¹ | +0.006 | +250 | +214 | +208 | +212 | +126 | 2.92×10¹⁸ |

With four different tenths of the k-points left out of the fit, the mean S at 300 K and 10¹⁹ holes per cm³ is +416.6, +416.7, +416.6 and +416.6.

With electrons, BoltzTraP2's sums give the following, with S in μV/K:

| T (K) | Net doping per cm³ | Fermi level into the band (eV) | S xx | S yy | S zz | Mean S | Mean S in the second model | σ/τ (S/(m s)) |
| --- | --- | --- | --- | --- | --- | --- | --- | --- |
| 300 | 10¹⁷ | −0.147 | −618 | −696 | −695 | −694 | −663 | 2.92×10¹⁵ |
| 300 | 3×10¹⁷ | −0.119 | −523 | −601 | −600 | −599 | −569 | 8.77×10¹⁵ |
| 300 | 10¹⁸ | −0.087 | −420 | −498 | −496 | −495 | −466 | 2.92×10¹⁶ |
| 300 | 3×10¹⁸ | −0.058 | −325 | −403 | −402 | −401 | −372 | 8.75×10¹⁶ |
| 300 | 10¹⁹ | −0.025 | −222 | −301 | −299 | −298 | −273 | 2.90×10¹⁷ |
| 300 | 3×10¹⁹ | +0.009 | −128 | −208 | −207 | −206 | −188 | 8.60×10¹⁷ |
| 300 | 10²⁰ | +0.063 | −37 | −113 | −111 | −112 | −104 | 2.77×10¹⁸ |
| 300 | 3×10²⁰ | +0.166 | +5 | −47 | −46 | −46 | −42 | 7.71×10¹⁸ |
| 300 | 10²¹ | +0.476 | +8 | −14 | −14 | −14 | −10 | 2.24×10¹⁹ |
| 600 | 10¹⁷ | −0.343 | −678 | −762 | −761 | −761 | −746 | 2.75×10¹⁵ |
| 600 | 3×10¹⁷ | −0.286 | −583 | −668 | −666 | −666 | −652 | 8.24×10¹⁵ |
| 600 | 10¹⁸ | −0.224 | −480 | −564 | −563 | −563 | −548 | 2.74×10¹⁶ |
| 600 | 3×10¹⁸ | −0.167 | −385 | −469 | −468 | −468 | −454 | 8.23×10¹⁶ |
| 600 | 10¹⁹ | −0.102 | −281 | −366 | −364 | −365 | −351 | 2.74×10¹⁷ |
| 600 | 3×10¹⁹ | −0.040 | −187 | −272 | −270 | −271 | −258 | 8.16×10¹⁷ |
| 600 | 10²⁰ | +0.042 | −86 | −171 | −169 | −170 | −161 | 2.66×10¹⁸ |
| 600 | 3×10²⁰ | +0.161 | −9 | −87 | −86 | −87 | −80 | 7.59×10¹⁸ |
| 600 | 10²¹ | +0.474 | +11 | −28 | −27 | −28 | −20 | 2.21×10¹⁹ |
| 900 | 10¹⁷ | −0.554 | −713 | −800 | −799 | −799 | −787 | 2.64×10¹⁵ |
| 900 | 3×10¹⁷ | −0.469 | −618 | −705 | −704 | −704 | −692 | 7.91×10¹⁵ |
| 900 | 10¹⁸ | −0.376 | −515 | −601 | −600 | −601 | −589 | 2.64×10¹⁶ |
| 900 | 3×10¹⁸ | −0.290 | −420 | −507 | −505 | −506 | −494 | 7.90×10¹⁶ |
| 900 | 10¹⁹ | −0.195 | −316 | −403 | −402 | −402 | −391 | 2.63×10¹⁷ |
| 900 | 3×10¹⁹ | −0.104 | −221 | −309 | −307 | −308 | −297 | 7.85×10¹⁷ |
| 900 | 10²⁰ | +0.007 | −118 | −207 | −205 | −206 | −196 | 2.58×10¹⁸ |
| 900 | 3×10²⁰ | +0.150 | −31 | −118 | −117 | −118 | −109 | 7.44×10¹⁸ |
| 900 | 10²¹ | +0.470 | −28 | −42 | −43 | −42 | −28 | 2.18×10¹⁹ |

With four different tenths of the k-points left out of the fit, the mean S at 300 K and 10¹⁹ electrons per cm³ is −298.3, −298.4, −298.3 and −298.3.

### Limits

The error bar on a Seebeck coefficient from the bands alone is its largest change when a tenth of the k-points is left out of the fit. That covers the sampling alone, and not the functional or the model. Along [0 −1 −2] the electrons' mass is over 3, so their motion that way would be by hopping, and band transport's values along it aren't to be believed. No power factor is given for holes. The holes' conductivity mass is over 3 electron masses, so they would go only about an atomic spacing between collisions, and band transport doesn't describe them. No power factor is given for electrons. It would need the static permittivity and the elastic constants of this cell from DFT. The holes are so heavy that they may hop, and the Seebeck coefficient of a band then doesn't apply. The bands are taken as rigid, and as they are at 0 K. Whether the crystal can be doped so far, or survives these temperatures, isn't decided here.
